# Simulated properties of Cs7K6Rb7Tl7N9, polymorph S143

The nominal charges in Cs7K6Rb7Tl7N9 are Cs +1, K +1, Rb +1, Tl +1 and N -3. A structure search gave the polymorphs and their orderings their names. “The learned potential” is the interatomic potential of that search. Our DFT code, like VASP, is a plane-wave DFT code. These logs supplement a report on the compound, whose other calculations supply the inputs that aren't derived here.

S143, an ordered state, as partly relaxed in r²SCAN+rVV10 with no U, in fractional coordinates:
P1; a 8.489, b 9.225, c 23.947, α 88.5, β 88.0, γ 65.0
Cs 0.263 0.849 0.902
Cs 0.337 0.512 0.775
Cs 0.319 0.936 0.712
Cs 0.900 0.252 0.757
Cs 0.909 0.545 0.893
Cs 0.614 0.076 0.865
Cs 0.723 0.930 0.429
K 0.698 0.537 0.616
K 0.346 0.754 0.495
K 0.800 0.396 0.443
K 0.274 0.453 0.384
K 0.714 0.857 0.068
K 0.938 0.038 0.570
Rb 0.073 0.213 0.088
Rb 0.239 0.705 0.184
Rb 0.191 0.010 0.336
Rb 0.805 0.552 0.258
Rb 0.596 0.147 0.224
Rb 0.860 0.802 0.700
Rb 0.475 0.449 0.015
Tl 0.255 0.589 0.620
Tl 0.539 0.231 0.656
Tl 0.472 0.326 0.526
Tl 0.226 0.172 0.486
Tl 0.049 0.567 0.517
Tl 0.519 0.976 0.576
Tl 0.166 0.293 0.611
N 0.215 0.268 0.826
N 0.593 0.774 0.814
N 0.551 0.476 0.891
N 0.659 0.399 0.859
N 0.665 0.608 0.735
N 0.010 0.901 0.798
N 0.221 0.144 0.841
N 0.632 0.688 0.776
N 0.997 0.795 0.825
Cs has 0 to 7 N at 2.96–3.59 Å; Rb has 0 to 5 N at 3.00–3.56 Å; K has 0 or 1 N at 2.93 Å; N–N contacts of 1.16–1.20 Å.
By those neighbours, the Cs polyhedra share corners, edges and faces with one another and form isolated groups and sheets; no two Rb share an anion; no two K share an anion; no two Tl share an anion. All the bonds between cations and anions together form isolated groups and sheets.

A calculation below may use another cell or other axes, or relax the structure again.

## Vibrations at the zone centre, in DFT: polymorph S143 of Cs7K6Rb7Tl7N9

### The relaxed cell

Frequencies are curvatures of the energy at its minimum, and a low one moves a lot with a small error in the structure. So the cell and the atoms were relaxed again with the settings that give the forces: r²SCAN+rVV10 in our DFT code, with projector-augmented waves up to 500 eV and a mesh of 5×4×2 k-points through Γ. All the runs here are without spin polarisation or spin–orbit coupling, so what follows holds for the unpolarised crystal only. Our DFT code's steps follow, between which the energy can also shift slightly as the basis follows the cell. The aim was forces under 0.004 eV/Å and stresses under 0.01 GPa.

| Step | Energy above the lowest (meV/atom) | Largest force component (eV/Å) | Pressure (GPa) |
| --- | --- | --- | --- |
| 1 | 2.610 | 1.0643 | -0.106 |
| 2 | 1.151 | 0.1978 | -0.011 |
| 3 | 0.863 | 0.2843 | 0.016 |
| 4 | 0.446 | 0.1338 | 0.007 |
| 5 | 0.225 | 0.0880 | 0.007 |
| 6 | 0.109 | 0.0813 | 0.002 |
| 7 | 0.015 | 0.0223 | -0.001 |
| 8 | 0.009 | 0.0135 | 0.000 |
| 9 | 0.004 | 0.0106 | 0.000 |
| 10 | 0.002 | 0.0071 | -0.001 |
| 11 | 0.000 | 0.0051 | 0.001 |
| 12 | 0.000 | 0.0032 | 0.000 |

The volume went from 47.189 to 46.834 Å³ per atom. The total energy at rest is -4322.8838 eV per atom, which compares only with runs of the same build and settings. The space group is P1 and the point group 1. The primitive cell that it returned, averaged over that symmetry, has these vectors, as rows in Å. They fix the Cartesian axes x, y and z of every tensor below:

```
 8.4743  -0.0251   0.0707
 3.8635   8.4023   0.1044
 1.0448   0.4858  23.6593
```

| Atom | Fractional coordinates in the primitive cell |
| --- | --- |
| N1 | 0.21913 0.25183 0.82358 |
| N2 | 0.57145 0.77336 0.82092 |
| N3 | 0.53418 0.48894 0.89213 |
| N4 | 0.63256 0.39125 0.86350 |
| N5 | 0.66239 0.60893 0.74188 |
| N6 | -0.00186 0.90255 0.80186 |
| N7 | 0.20443 0.14291 0.84544 |
| N8 | 0.61896 0.68900 0.78213 |
| N9 | 0.99976 0.78337 0.82223 |
| K1 | 0.69760 0.54088 0.61681 |
| K2 | 0.34825 0.76205 0.49325 |
| K3 | 0.80324 0.40564 0.44141 |
| K4 | 0.28125 0.46142 0.37862 |
| K5 | 0.74064 0.81921 0.06428 |
| K6 | 0.93734 0.04186 0.57062 |
| Rb1 | 0.11445 0.21877 0.09313 |
| Rb2 | 0.24035 0.70556 0.17280 |
| Rb3 | 0.19453 0.03423 0.32678 |
| Rb4 | 0.78418 0.58004 0.25449 |
| Rb5 | 0.62793 0.15391 0.21624 |
| Rb6 | 0.85553 0.80267 0.70052 |
| Rb7 | 0.53801 0.40599 0.01704 |
| Cs1 | 0.23856 0.84761 0.90923 |
| Cs2 | 0.33102 0.50548 0.77552 |
| Cs3 | 0.31252 0.93997 0.71620 |
| Cs4 | 0.88700 0.25031 0.76109 |
| Cs5 | 0.91166 0.52373 0.89008 |
| Cs6 | 0.61234 0.06196 0.86636 |
| Cs7 | 0.72742 0.94323 0.42646 |
| Tl1 | 0.25509 0.58897 0.61986 |
| Tl2 | 0.53581 0.23026 0.65678 |
| Tl3 | 0.47349 0.33120 0.52492 |
| Tl4 | 0.22578 0.18151 0.48448 |
| Tl5 | 0.05393 0.57063 0.51493 |
| Tl6 | 0.51261 0.98276 0.57533 |
| Tl7 | 0.16287 0.29560 0.61183 |

On the 5×4×2 k-mesh, r²SCAN+rVV10 gives this structure no gap. The levels are filled as a metal's, with a Gaussian smearing of 0.1 eV, and the frequencies can depend on both that width and the mesh. The response to an electric field wasn't calculated, as that is done here only for gaps above 0.3 eV.

### Displaced cells and force constants

Each atom that symmetry doesn't relate to an earlier one was moved by 0.015 Å, in as many directions as its site's symmetry needs, and in both senses unless symmetry turns one into the other. That takes 216 cells, where there would be 216 without symmetry. Our DFT code returned these energies in eV (at zero smearing) and forces along x, y and z in eV/Å, with the shifts in Å:

```
at rest; energy -155623.817381
N1 0.00112 0.00037 -0.00028
N2 -0.00015 0.00081 0.00019
N3 -0.00081 0.00292 0.00264
N4 0.00055 -0.00320 -0.00285
N5 0.00014 0.00001 -0.00123
N6 0.00038 0.00110 -0.00018
N7 -0.00038 -0.00056 0.00069
N8 0.00064 -0.00140 0.00124
N9 -0.00048 -0.00108 0.00039
K1 0.00002 0.00027 0.00008
K2 0.00001 -0.00006 0.00006
K3 0.00000 0.00007 -0.00004
K4 0.00001 0.00004 -0.00010
K5 -0.00017 -0.00027 -0.00005
K6 -0.00005 -0.00013 -0.00003
Rb1 0.00019 0.00000 -0.00007
Rb2 0.00006 0.00013 0.00017
Rb3 0.00006 0.00013 0.00016
Rb4 0.00006 -0.00008 0.00000
Rb5 0.00007 0.00000 -0.00010
Rb6 -0.00025 -0.00033 0.00014
Rb7 -0.00028 0.00003 -0.00035
Cs1 -0.00026 0.00013 -0.00027
Cs2 0.00029 -0.00006 0.00016
Cs3 -0.00041 0.00066 0.00006
Cs4 0.00035 0.00031 -0.00023
Cs5 -0.00028 0.00009 -0.00027
Cs6 -0.00007 0.00003 -0.00004
Cs7 0.00001 -0.00002 0.00010
Tl1 -0.00009 0.00006 -0.00001
Tl2 -0.00003 0.00005 0.00008
Tl3 -0.00018 0.00012 -0.00004
Tl4 -0.00009 0.00012 0.00000
Tl5 0.00000 -0.00011 0.00016
Tl6 -0.00007 0.00010 -0.00025
Tl7 0.00009 -0.00022 0.00009

N1 moved by 0.01500 -0.00004 0.00013; energy -155623.815495
N1 -0.27763 -0.40794 0.22385
N2 0.00009 -0.00288 -0.00097
N3 0.00823 -0.00987 -0.00709
N4 -0.00622 0.00921 0.00780
N5 0.00107 -0.00038 -0.00312
N6 -0.00497 -0.01868 0.00680
N7 0.25486 0.40460 -0.21866
N8 0.00132 0.00075 0.00366
N9 0.00311 0.01679 -0.00578
K1 -0.00004 0.00038 0.00068
K2 -0.00007 0.00005 0.00029
K3 0.00002 -0.00011 0.00018
K4 -0.00016 -0.00016 0.00004
K5 -0.00002 -0.00039 0.00049
K6 0.00004 -0.00012 -0.00007
Rb1 0.00011 -0.00003 0.00036
Rb2 0.00003 0.00012 0.00009
Rb3 0.00008 0.00023 0.00019
Rb4 0.00012 -0.00007 -0.00011
Rb5 0.00006 -0.00002 -0.00023
Rb6 -0.00116 -0.00138 0.00008
Rb7 -0.00047 0.00004 0.00034
Cs1 0.00175 0.00975 -0.00614
Cs2 0.00489 0.00237 -0.00247
Cs3 0.00124 0.00417 0.00555
Cs4 0.01345 0.00373 0.00407
Cs5 0.00635 -0.00927 -0.00508
Cs6 -0.00618 -0.00131 0.00071
Cs7 -0.00003 0.00012 0.00025
Tl1 -0.00004 -0.00038 -0.00094
Tl2 0.00037 0.00076 -0.00124
Tl3 -0.00131 0.00021 -0.00059
Tl4 0.00005 0.00017 -0.00061
Tl5 0.00033 -0.00063 -0.00021
Tl6 0.00002 0.00017 -0.00106
Tl7 0.00075 0.00001 -0.00110

N1 moved by -0.01500 0.00004 -0.00013; energy -155623.815163
N1 0.27566 0.42529 -0.23345
N2 -0.00038 0.00441 0.00131
N3 -0.00983 0.01547 0.01222
N4 0.00727 -0.01535 -0.01337
N5 -0.00078 0.00035 0.00056
N6 0.00567 0.02071 -0.00716
N7 -0.25154 -0.42242 0.22923
N8 0.00001 -0.00348 -0.00104
N9 -0.00393 -0.01879 0.00643
K1 0.00008 0.00015 -0.00052
K2 0.00009 -0.00017 -0.00017
K3 -0.00003 0.00024 -0.00027
K4 0.00018 0.00023 -0.00024
K5 -0.00032 -0.00015 -0.00058
K6 -0.00013 -0.00014 0.00001
Rb1 0.00027 0.00003 -0.00052
Rb2 0.00008 0.00015 0.00026
Rb3 0.00003 0.00003 0.00014
Rb4 0.00000 -0.00008 0.00011
Rb5 0.00008 0.00001 0.00002
Rb6 0.00064 0.00073 0.00020
Rb7 -0.00013 0.00001 -0.00104
Cs1 -0.00220 -0.00945 0.00563
Cs2 -0.00415 -0.00231 0.00269
Cs3 -0.00204 -0.00281 -0.00533
Cs4 -0.01311 -0.00320 -0.00478
Cs5 -0.00674 0.00952 0.00460
Cs6 0.00607 0.00127 -0.00065
Cs7 0.00005 -0.00017 -0.00005
Tl1 -0.00014 0.00050 0.00091
Tl2 -0.00041 -0.00067 0.00141
Tl3 0.00095 0.00004 0.00050
Tl4 -0.00022 0.00007 0.00059
Tl5 -0.00033 0.00042 0.00052
Tl6 -0.00015 0.00002 0.00055
Tl7 -0.00059 -0.00046 0.00128

N1 moved by 0.00627 0.01363 0.00017; energy -155623.810584
N1 -0.47366 -0.81857 0.43954
N2 0.00088 -0.00533 -0.00228
N3 0.01349 -0.02076 -0.01539
N4 -0.01195 0.02139 0.01975
N5 0.00097 -0.00016 -0.00503
N6 -0.01266 -0.03360 0.01297
N7 0.45898 0.80166 -0.43340
N8 0.00187 0.00162 0.00546
N9 0.01053 0.03355 -0.01316
K1 -0.00008 0.00053 0.00125
K2 -0.00013 0.00004 0.00046
K3 0.00004 -0.00019 0.00038
K4 -0.00029 -0.00029 0.00027
K5 -0.00003 -0.00049 0.00099
K6 0.00000 -0.00019 -0.00010
Rb1 0.00003 -0.00006 0.00053
Rb2 0.00001 0.00008 0.00009
Rb3 0.00007 0.00028 0.00015
Rb4 0.00018 -0.00008 -0.00020
Rb5 0.00004 -0.00002 -0.00031
Rb6 -0.00169 -0.00215 0.00009
Rb7 -0.00030 0.00001 0.00078
Cs1 0.00583 0.01667 -0.01013
Cs2 0.00265 0.00268 -0.00244
Cs3 0.00194 0.00710 0.01055
Cs4 0.01990 0.00013 0.00766
Cs5 0.00443 -0.01212 -0.00289
Cs6 -0.02089 0.00743 -0.00497
Cs7 -0.00003 0.00021 0.00038
Tl1 -0.00001 -0.00077 -0.00164
Tl2 -0.00038 0.00118 -0.00310
Tl3 -0.00178 0.00014 -0.00088
Tl4 0.00005 0.00019 -0.00082
Tl5 0.00026 -0.00077 -0.00053
Tl6 0.00024 0.00038 -0.00162
Tl7 0.00152 0.00029 -0.00243

N1 moved by -0.00627 -0.01363 -0.00017; energy -155623.809459
N1 0.52379 0.89711 -0.49777
N2 -0.00121 0.00709 0.00273
N3 -0.01505 0.02639 0.02052
N4 0.01301 -0.02765 -0.02541
N5 -0.00068 0.00022 0.00264
N6 0.01357 0.03591 -0.01334
N7 -0.50797 -0.88092 0.49277
N8 -0.00060 -0.00452 -0.00312
N9 -0.01155 -0.03590 0.01394
K1 0.00013 0.00000 -0.00110
K2 0.00016 -0.00017 -0.00035
K3 -0.00004 0.00032 -0.00047
K4 0.00031 0.00037 -0.00046
K5 -0.00032 -0.00004 -0.00110
K6 -0.00009 -0.00007 0.00004
Rb1 0.00036 0.00006 -0.00072
Rb2 0.00010 0.00019 0.00025
Rb3 0.00005 -0.00003 0.00019
Rb4 -0.00006 -0.00007 0.00021
Rb5 0.00009 0.00001 0.00010
Rb6 0.00120 0.00146 0.00020
Rb7 -0.00029 0.00003 -0.00150
Cs1 -0.00640 -0.01671 0.00984
Cs2 -0.00171 -0.00235 0.00252
Cs3 -0.00276 -0.00593 -0.01064
Cs4 -0.01956 0.00075 -0.00836
Cs5 -0.00493 0.01245 0.00244
Cs6 0.02099 -0.00733 0.00497
Cs7 0.00006 -0.00025 -0.00018
Tl1 -0.00016 0.00091 0.00163
Tl2 0.00035 -0.00110 0.00330
Tl3 0.00146 0.00009 0.00078
Tl4 -0.00022 0.00004 0.00082
Tl5 -0.00027 0.00056 0.00085
Tl6 -0.00037 -0.00019 0.00113
Tl7 -0.00140 -0.00074 0.00266

N1 moved by 0.00066 0.00031 0.01498; energy -155623.815777
N1 0.21518 0.38240 -0.22597
N2 -0.00029 0.00363 0.00098
N3 -0.00535 0.01038 0.00743
N4 0.00562 -0.01137 -0.01032
N5 -0.00054 -0.00056 -0.00067
N6 0.00766 0.01318 -0.00401
N7 -0.21188 -0.37896 0.21842
N8 0.00010 -0.00233 0.00032
N9 -0.00626 -0.01309 0.00423
K1 0.00008 0.00024 -0.00030
K2 0.00009 -0.00008 -0.00007
K3 -0.00003 0.00018 -0.00027
K4 0.00014 0.00017 -0.00023
K5 -0.00020 -0.00020 -0.00051
K6 -0.00006 -0.00016 0.00010
Rb1 0.00015 0.00003 0.00000
Rb2 0.00008 0.00015 0.00021
Rb3 0.00005 0.00007 0.00017
Rb4 0.00000 -0.00008 0.00009
Rb5 0.00008 0.00002 -0.00003
Rb6 0.00015 0.00001 -0.00012
Rb7 -0.00014 -0.00003 -0.00107
Cs1 -0.00392 -0.00753 0.00146
Cs2 0.00068 0.00185 0.00267
Cs3 -0.00118 -0.00290 -0.00473
Cs4 -0.00341 0.00116 -0.00283
Cs5 -0.00593 0.00912 0.00579
Cs6 0.00950 -0.00497 0.00399
Cs7 0.00003 -0.00014 0.00000
Tl1 -0.00006 0.00070 0.00053
Tl2 0.00004 -0.00060 0.00140
Tl3 0.00065 0.00011 0.00064
Tl4 -0.00032 -0.00017 0.00052
Tl5 -0.00013 0.00027 0.00070
Tl6 -0.00011 -0.00022 0.00045
Tl7 -0.00047 -0.00030 0.00105

N1 moved by -0.00066 -0.00031 -0.01498; energy -155623.815809
N1 -0.20609 -0.37056 0.23161
N2 0.00001 -0.00207 -0.00060
N3 0.00376 -0.00471 -0.00226
N4 -0.00459 0.00514 0.00475
N5 0.00081 0.00058 -0.00182
N6 -0.00703 -0.01131 0.00380
N7 0.20433 0.36671 -0.22327
N8 0.00122 -0.00046 0.00219
N9 0.00542 0.01119 -0.00362
K1 -0.00003 0.00029 0.00047
K2 -0.00007 -0.00004 0.00019
K3 0.00002 -0.00005 0.00019
K4 -0.00012 -0.00010 0.00003
K5 -0.00014 -0.00034 0.00043
K6 -0.00003 -0.00010 -0.00017
Rb1 0.00023 -0.00003 -0.00014
Rb2 0.00003 0.00012 0.00013
Rb3 0.00006 0.00019 0.00016
Rb4 0.00012 -0.00007 -0.00009
Rb5 0.00006 -0.00003 -0.00018
Rb6 -0.00067 -0.00069 0.00039
Rb7 -0.00044 0.00008 0.00039
Cs1 0.00348 0.00787 -0.00202
Cs2 -0.00017 -0.00209 -0.00231
Cs3 0.00039 0.00430 0.00494
Cs4 0.00418 -0.00046 0.00238
Cs5 0.00533 -0.00892 -0.00632
Cs6 -0.00973 0.00501 -0.00415
Cs7 -0.00001 0.00010 0.00020
Tl1 -0.00012 -0.00058 -0.00056
Tl2 -0.00009 0.00070 -0.00124
Tl3 -0.00100 0.00013 -0.00074
Tl4 0.00015 0.00041 -0.00054
Tl5 0.00012 -0.00049 -0.00039
Tl6 -0.00002 0.00042 -0.00095
Tl7 0.00065 -0.00014 -0.00088

N2 moved by 0.01500 -0.00004 0.00013; energy -155623.816979
N1 0.00133 0.00136 -0.00043
N2 -0.05656 0.01338 0.01525
N3 -0.00115 0.00624 0.00231
N4 0.00126 -0.00454 -0.00390
N5 -0.04621 -0.00163 -0.00097
N6 -0.00012 -0.00187 0.00184
N7 -0.00066 -0.00252 0.00064
N8 0.09664 -0.01457 -0.01708
N9 0.00276 0.00135 -0.00132
K1 -0.00040 0.00028 0.00033
K2 0.00001 -0.00006 0.00007
K3 0.00000 0.00007 -0.00007
K4 0.00000 0.00004 -0.00013
K5 -0.00014 -0.00028 -0.00002
K6 -0.00008 -0.00012 -0.00008
Rb1 0.00017 -0.00002 -0.00005
Rb2 0.00005 0.00014 0.00012
Rb3 0.00005 0.00013 0.00015
Rb4 0.00007 -0.00008 0.00001
Rb5 0.00007 -0.00001 -0.00010
Rb6 -0.00201 -0.00057 0.00218
Rb7 -0.00023 -0.00016 -0.00032
Cs1 0.00219 -0.00024 -0.00245
Cs2 -0.00135 -0.00158 -0.00039
Cs3 0.00093 0.00126 0.00076
Cs4 -0.00036 0.00069 -0.00008
Cs5 0.00163 -0.00104 0.00109
Cs6 0.00289 0.00444 0.00243
Cs7 0.00001 -0.00003 0.00010
Tl1 -0.00011 0.00004 0.00001
Tl2 -0.00007 0.00013 -0.00011
Tl3 -0.00019 0.00008 -0.00004
Tl4 -0.00021 0.00009 -0.00014
Tl5 -0.00003 -0.00012 0.00016
Tl6 -0.00018 0.00004 -0.00009
Tl7 0.00002 -0.00034 0.00031

N2 moved by -0.01500 0.00004 -0.00013; energy -155623.816930
N1 0.00085 -0.00071 -0.00007
N2 0.05742 -0.01976 -0.02524
N3 -0.00039 -0.00058 0.00286
N4 -0.00024 -0.00174 -0.00166
N5 0.04647 0.00154 -0.00182
N6 0.00081 0.00387 -0.00209
N7 -0.00006 0.00151 0.00068
N8 -0.09648 0.01977 0.03002
N9 -0.00358 -0.00328 0.00197
K1 0.00044 0.00023 -0.00023
K2 0.00001 -0.00006 0.00004
K3 0.00000 0.00006 -0.00002
K4 0.00002 0.00004 -0.00007
K5 -0.00020 -0.00026 -0.00007
K6 -0.00001 -0.00014 0.00002
Rb1 0.00021 0.00002 -0.00009
Rb2 0.00006 0.00012 0.00023
Rb3 0.00006 0.00013 0.00017
Rb4 0.00005 -0.00007 0.00000
Rb5 0.00007 0.00000 -0.00011
Rb6 0.00150 -0.00008 -0.00184
Rb7 -0.00034 0.00022 -0.00038
Cs1 -0.00279 0.00051 0.00202
Cs2 0.00195 0.00150 0.00076
Cs3 -0.00177 0.00009 -0.00066
Cs4 0.00106 -0.00009 -0.00036
Cs5 -0.00217 0.00119 -0.00160
Cs6 -0.00303 -0.00434 -0.00249
Cs7 0.00001 -0.00002 0.00010
Tl1 -0.00007 0.00008 -0.00003
Tl2 0.00004 -0.00002 0.00026
Tl3 -0.00016 0.00016 -0.00005
Tl4 0.00004 0.00015 0.00014
Tl5 0.00003 -0.00010 0.00016
Tl6 0.00004 0.00015 -0.00041
Tl7 0.00016 -0.00010 -0.00012

N2 moved by 0.00627 0.01363 0.00017; energy -155623.814088
N1 -0.00219 -0.00397 0.00254
N2 -0.00926 -0.46450 -0.51775
N3 -0.00090 0.00321 0.00179
N4 0.00173 -0.00049 -0.00325
N5 -0.02314 0.01685 0.07108
N6 -0.00287 -0.00506 0.00282
N7 0.00161 0.00560 -0.00228
N8 0.02855 0.43297 0.44259
N9 0.00491 0.00486 -0.00384
K1 -0.00023 -0.00107 -0.00389
K2 0.00003 -0.00011 -0.00001
K3 -0.00005 0.00009 -0.00017
K4 0.00006 0.00008 -0.00024
K5 -0.00019 -0.00035 0.00006
K6 0.00006 -0.00007 0.00004
Rb1 0.00017 0.00002 0.00003
Rb2 0.00005 0.00013 0.00017
Rb3 0.00006 0.00011 0.00012
Rb4 0.00006 -0.00007 0.00000
Rb5 0.00007 -0.00001 -0.00010
Rb6 -0.00105 0.00209 0.00344
Rb7 -0.00031 0.00000 -0.00047
Cs1 0.00170 0.00001 -0.00143
Cs2 -0.00235 -0.00077 0.00167
Cs3 -0.00036 0.00213 0.00197
Cs4 0.00034 -0.00301 0.00143
Cs5 -0.00179 0.00321 -0.00138
Cs6 0.00424 0.00702 0.00413
Cs7 0.00004 -0.00001 0.00000
Tl1 0.00036 0.00039 0.00013
Tl2 0.00108 0.00054 -0.00012
Tl3 -0.00016 0.00032 -0.00011
Tl4 -0.00014 0.00038 0.00014
Tl5 0.00001 -0.00019 0.00010
Tl6 0.00003 -0.00033 -0.00002
Tl7 -0.00017 -0.00002 0.00080

N2 moved by -0.00627 -0.01363 -0.00017; energy -155623.814114
N1 0.00435 0.00463 -0.00301
N2 0.00134 0.47982 0.55195
N3 -0.00067 0.00238 0.00337
N4 -0.00072 -0.00577 -0.00229
N5 0.02452 -0.01645 -0.07636
N6 0.00354 0.00706 -0.00305
N7 -0.00230 -0.00661 0.00357
N8 -0.02111 -0.45033 -0.47140
N9 -0.00577 -0.00679 0.00451
K1 0.00029 0.00162 0.00410
K2 -0.00001 -0.00002 0.00013
K3 0.00004 0.00005 0.00008
K4 -0.00004 0.00000 0.00005
K5 -0.00015 -0.00019 -0.00016
K6 -0.00015 -0.00019 -0.00010
Rb1 0.00021 -0.00002 -0.00017
Rb2 0.00006 0.00013 0.00017
Rb3 0.00006 0.00015 0.00021
Rb4 0.00007 -0.00008 0.00000
Rb5 0.00007 0.00000 -0.00011
Rb6 0.00051 -0.00275 -0.00314
Rb7 -0.00026 0.00005 -0.00023
Cs1 -0.00214 0.00022 0.00086
Cs2 0.00298 0.00068 -0.00135
Cs3 -0.00044 -0.00085 -0.00181
Cs4 0.00036 0.00371 -0.00190
Cs5 0.00121 -0.00298 0.00082
Cs6 -0.00413 -0.00656 -0.00399
Cs7 -0.00002 -0.00003 0.00020
Tl1 -0.00054 -0.00027 -0.00016
Tl2 -0.00113 -0.00042 0.00026
Tl3 -0.00020 -0.00008 0.00001
Tl4 -0.00003 -0.00014 -0.00015
Tl5 -0.00001 -0.00003 0.00021
Tl6 -0.00016 0.00052 -0.00049
Tl7 0.00036 -0.00042 -0.00062

N2 moved by 0.00066 0.00031 0.01498; energy -155623.811190
N1 -0.00015 -0.00203 0.00072
N2 0.02119 -0.56772 -0.79768
N3 0.00194 -0.00972 -0.00384
N4 -0.00395 0.00580 0.00421
N5 -0.00586 0.08044 0.06024
N6 -0.00260 -0.00254 0.00154
N7 0.00026 0.00338 -0.00161
N8 -0.01699 0.48500 0.72937
N9 0.00393 0.00367 -0.00349
K1 -0.00010 -0.00106 -0.00515
K2 0.00005 -0.00011 -0.00007
K3 -0.00005 0.00011 -0.00024
K4 0.00012 0.00012 -0.00032
K5 -0.00015 -0.00028 0.00024
K6 0.00003 -0.00002 -0.00003
Rb1 0.00019 0.00001 0.00005
Rb2 0.00006 0.00013 0.00022
Rb3 0.00006 0.00010 0.00010
Rb4 0.00004 -0.00006 -0.00001
Rb5 0.00007 -0.00001 -0.00010
Rb6 0.00237 0.00265 0.00083
Rb7 -0.00023 0.00003 -0.00032
Cs1 -0.00054 -0.00020 0.00098
Cs2 -0.00209 0.00054 0.00302
Cs3 -0.00024 0.00274 0.00464
Cs4 0.00119 -0.00450 0.00219
Cs5 -0.00073 0.00119 0.00069
Cs6 0.00097 0.00121 0.00115
Cs7 0.00005 -0.00001 -0.00007
Tl1 0.00054 0.00060 0.00045
Tl2 0.00123 0.00031 0.00043
Tl3 0.00002 0.00037 -0.00014
Tl4 -0.00004 0.00040 0.00035
Tl5 0.00001 -0.00022 0.00011
Tl6 -0.00004 -0.00026 0.00026
Tl7 -0.00055 -0.00003 0.00128

N2 moved by -0.00066 -0.00031 -0.01498; energy -155623.811002
N1 0.00229 0.00256 -0.00117
N2 -0.02534 0.63223 0.85781
N3 -0.00351 0.01537 0.00894
N4 0.00501 -0.01203 -0.00970
N5 0.00645 -0.08462 -0.06474
N6 0.00326 0.00454 -0.00182
N7 -0.00093 -0.00431 0.00290
N8 0.02194 -0.54651 -0.78456
N9 -0.00481 -0.00563 0.00420
K1 0.00015 0.00162 0.00546
K2 -0.00002 -0.00002 0.00018
K3 0.00004 0.00003 0.00016
K4 -0.00010 -0.00004 0.00012
K5 -0.00020 -0.00027 -0.00035
K6 -0.00012 -0.00024 -0.00003
Rb1 0.00019 -0.00001 -0.00020
Rb2 0.00006 0.00014 0.00013
Rb3 0.00005 0.00016 0.00023
Rb4 0.00008 -0.00009 0.00002
Rb5 0.00007 0.00000 -0.00011
Rb6 -0.00296 -0.00340 -0.00053
Rb7 -0.00034 0.00004 -0.00039
Cs1 -0.00008 0.00047 -0.00146
Cs2 0.00271 -0.00064 -0.00275
Cs3 -0.00060 -0.00147 -0.00461
Cs4 -0.00047 0.00528 -0.00271
Cs5 0.00022 -0.00109 -0.00127
Cs6 -0.00111 -0.00110 -0.00126
Cs7 -0.00004 -0.00003 0.00027
Tl1 -0.00072 -0.00049 -0.00048
Tl2 -0.00131 -0.00019 -0.00030
Tl3 -0.00037 -0.00013 0.00004
Tl4 -0.00012 -0.00017 -0.00036
Tl5 0.00000 0.00001 0.00020
Tl6 -0.00009 0.00046 -0.00077
Tl7 0.00074 -0.00041 -0.00111

N3 moved by 0.01500 -0.00004 0.00013; energy -155623.816216
N1 0.01011 0.01177 -0.00540
N2 -0.00055 0.00081 0.00286
N3 -0.17833 0.32416 0.25648
N4 0.16730 -0.32296 -0.25633
N5 -0.00051 -0.00147 0.00061
N6 0.00538 0.00951 -0.00444
N7 -0.00843 -0.00942 0.00575
N8 0.00050 -0.00136 -0.00077
N9 -0.00614 -0.00990 0.00615
K1 0.00002 0.00009 -0.00053
K2 0.00002 -0.00014 0.00000
K3 -0.00003 0.00014 -0.00011
K4 0.00013 0.00009 -0.00017
K5 -0.00006 -0.00022 -0.00041
K6 -0.00005 -0.00012 0.00002
Rb1 0.00025 0.00005 -0.00045
Rb2 0.00010 0.00015 0.00011
Rb3 0.00010 0.00008 0.00015
Rb4 -0.00002 -0.00005 0.00002
Rb5 0.00006 0.00000 -0.00012
Rb6 0.00046 0.00009 -0.00002
Rb7 -0.00008 0.00004 0.00546
Cs1 0.00047 0.00665 0.00039
Cs2 -0.00352 0.00097 -0.00184
Cs3 -0.00105 0.00183 -0.00015
Cs4 0.00445 -0.00351 -0.00559
Cs5 0.00993 -0.00187 -0.00244
Cs6 -0.00039 -0.00579 -0.00194
Cs7 -0.00004 -0.00003 0.00003
Tl1 -0.00035 0.00017 0.00065
Tl2 0.00013 0.00008 0.00070
Tl3 0.00032 0.00025 -0.00002
Tl4 0.00005 0.00026 0.00021
Tl5 -0.00002 -0.00003 0.00050
Tl6 -0.00002 -0.00001 0.00011
Tl7 -0.00019 -0.00028 0.00053

N3 moved by -0.01500 0.00004 -0.00013; energy -155623.815828
N1 -0.00802 -0.01125 0.00496
N2 0.00029 0.00077 -0.00260
N3 0.18386 -0.31165 -0.24552
N4 -0.17379 0.30976 0.24525
N5 0.00082 0.00162 -0.00307
N6 -0.00464 -0.00751 0.00416
N7 0.00783 0.00848 -0.00451
N8 0.00077 -0.00148 0.00326
N9 0.00523 0.00805 -0.00547
K1 0.00002 0.00044 0.00070
K2 0.00000 0.00001 0.00012
K3 0.00002 -0.00001 0.00002
K4 -0.00011 -0.00001 -0.00002
K5 -0.00026 -0.00031 0.00036
K6 -0.00004 -0.00014 -0.00009
Rb1 0.00013 -0.00005 0.00031
Rb2 0.00002 0.00011 0.00024
Rb3 0.00002 0.00018 0.00018
Rb4 0.00015 -0.00010 -0.00001
Rb5 0.00008 -0.00001 -0.00009
Rb6 -0.00097 -0.00076 0.00030
Rb7 -0.00048 -0.00001 -0.00633
Cs1 -0.00108 -0.00646 -0.00096
Cs2 0.00420 -0.00111 0.00218
Cs3 0.00024 -0.00052 0.00028
Cs4 -0.00380 0.00423 0.00511
Cs5 -0.01013 0.00194 0.00185
Cs6 0.00021 0.00603 0.00193
Cs7 0.00006 -0.00002 0.00017
Tl1 0.00017 -0.00005 -0.00068
Tl2 -0.00019 0.00003 -0.00057
Tl3 -0.00067 -0.00002 -0.00007
Tl4 -0.00023 -0.00004 -0.00022
Tl5 0.00002 -0.00019 -0.00018
Tl6 -0.00011 0.00021 -0.00061
Tl7 0.00037 -0.00015 -0.00036

N3 moved by 0.00627 0.01363 0.00017; energy -155623.815112
N1 -0.00689 -0.01334 0.00542
N2 0.00290 -0.00009 -0.01035
N3 0.20773 -0.45113 -0.35136
N4 -0.21234 0.43577 0.35004
N5 0.00048 -0.00133 -0.00197
N6 -0.00425 -0.01233 0.00338
N7 0.00597 0.01259 -0.00623
N8 0.00023 0.00704 0.00804
N9 0.00487 0.01414 -0.00520
K1 0.00001 0.00040 0.00090
K2 -0.00004 -0.00001 0.00022
K3 0.00008 -0.00003 0.00005
K4 -0.00012 -0.00009 0.00001
K5 -0.00021 -0.00031 0.00069
K6 -0.00004 -0.00015 0.00006
Rb1 0.00019 -0.00011 0.00065
Rb2 0.00002 0.00012 0.00026
Rb3 0.00006 0.00021 0.00016
Rb4 0.00013 -0.00009 -0.00010
Rb5 0.00008 -0.00002 -0.00017
Rb6 -0.00114 -0.00097 0.00065
Rb7 0.00198 0.00191 -0.01084
Cs1 0.00168 -0.00225 0.00134
Cs2 0.00781 -0.00013 0.01032
Cs3 -0.00047 -0.00046 0.00100
Cs4 -0.00419 0.00463 0.00472
Cs5 -0.01027 -0.00209 0.00038
Cs6 0.00615 0.00815 0.00137
Cs7 0.00001 0.00002 0.00017
Tl1 0.00012 -0.00010 -0.00075
Tl2 -0.00027 0.00016 -0.00116
Tl3 -0.00064 -0.00009 -0.00022
Tl4 -0.00016 0.00001 -0.00009
Tl5 0.00017 -0.00024 -0.00014
Tl6 -0.00011 0.00031 -0.00072
Tl7 0.00050 -0.00012 -0.00051

N3 moved by -0.00627 -0.01363 -0.00017; energy -155623.814700
N1 0.00898 0.01397 -0.00587
N2 -0.00314 0.00173 0.01057
N3 -0.22795 0.46550 0.37554
N4 0.23211 -0.45107 -0.37451
N5 -0.00023 0.00130 -0.00059
N6 0.00499 0.01442 -0.00374
N7 -0.00657 -0.01366 0.00749
N8 0.00111 -0.00970 -0.00548
N9 -0.00580 -0.01611 0.00591
K1 0.00003 0.00014 -0.00072
K2 0.00006 -0.00012 -0.00010
K3 -0.00009 0.00016 -0.00014
K4 0.00014 0.00017 -0.00020
K5 -0.00014 -0.00023 -0.00079
K6 -0.00005 -0.00011 -0.00012
Rb1 0.00018 0.00010 -0.00080
Rb2 0.00009 0.00015 0.00008
Rb3 0.00006 0.00004 0.00017
Rb4 0.00000 -0.00006 0.00011
Rb5 0.00005 0.00000 -0.00004
Rb6 0.00062 0.00029 -0.00035
Rb7 -0.00252 -0.00184 0.01011
Cs1 -0.00228 0.00265 -0.00183
Cs2 -0.00715 0.00005 -0.00995
Cs3 -0.00035 0.00177 -0.00085
Cs4 0.00495 -0.00395 -0.00520
Cs5 0.00961 0.00229 -0.00095
Cs6 -0.00641 -0.00815 -0.00141
Cs7 0.00001 -0.00007 0.00003
Tl1 -0.00029 0.00023 0.00074
Tl2 0.00021 -0.00006 0.00132
Tl3 0.00030 0.00033 0.00012
Tl4 -0.00001 0.00021 0.00008
Tl5 -0.00017 0.00002 0.00045
Tl6 -0.00002 -0.00011 0.00022
Tl7 -0.00031 -0.00032 0.00069

N3 moved by 0.00066 0.00031 0.01498; energy -155623.814122
N1 -0.00852 -0.01487 0.00524
N2 -0.00030 0.00012 -0.00634
N3 0.24179 -0.48968 -0.42700
N4 -0.23870 0.48429 0.40989
N5 0.00095 0.00210 -0.00411
N6 -0.00399 -0.01152 0.00245
N7 0.00818 0.01227 -0.00614
N8 0.00034 -0.00057 0.00618
N9 0.00492 0.01353 -0.00386
K1 0.00002 0.00038 0.00103
K2 -0.00007 -0.00002 0.00024
K3 0.00009 -0.00006 0.00005
K4 -0.00017 -0.00008 0.00006
K5 -0.00026 -0.00040 0.00078
K6 -0.00004 -0.00014 0.00010
Rb1 0.00034 -0.00011 0.00085
Rb2 0.00005 0.00009 0.00021
Rb3 0.00001 0.00023 0.00018
Rb4 0.00016 -0.00013 -0.00011
Rb5 0.00011 0.00002 -0.00013
Rb6 -0.00119 -0.00095 0.00055
Rb7 -0.00075 0.00050 -0.00189
Cs1 0.00206 -0.00754 0.00206
Cs2 0.01037 -0.00063 0.01433
Cs3 -0.00043 -0.00029 0.00083
Cs4 -0.00512 0.00727 0.00474
Cs5 -0.01279 -0.00363 0.00046
Cs6 0.00334 0.00983 0.00265
Cs7 0.00003 0.00007 0.00021
Tl1 -0.00003 -0.00012 -0.00061
Tl2 -0.00031 0.00014 -0.00097
Tl3 -0.00052 -0.00003 -0.00022
Tl4 -0.00013 0.00000 -0.00020
Tl5 0.00011 -0.00029 -0.00011
Tl6 -0.00016 0.00038 -0.00064
Tl7 0.00062 -0.00016 -0.00073

N3 moved by -0.00066 -0.00031 -0.01498; energy -155623.814108
N1 0.01067 0.01561 -0.00583
N2 0.00003 0.00154 0.00666
N3 -0.26138 0.52982 0.44250
N4 0.25813 -0.52486 -0.42584
N5 -0.00068 -0.00212 0.00146
N6 0.00480 0.01377 -0.00287
N7 -0.00884 -0.01342 0.00749
N8 0.00093 -0.00221 -0.00358
N9 -0.00591 -0.01570 0.00463
K1 0.00002 0.00016 -0.00086
K2 0.00009 -0.00010 -0.00012
K3 -0.00010 0.00020 -0.00014
K4 0.00020 0.00016 -0.00026
K5 -0.00009 -0.00015 -0.00087
K6 -0.00005 -0.00012 -0.00016
Rb1 0.00003 0.00011 -0.00100
Rb2 0.00007 0.00017 0.00014
Rb3 0.00011 0.00003 0.00015
Rb4 -0.00003 -0.00002 0.00011
Rb5 0.00002 -0.00004 -0.00008
Rb6 0.00067 0.00027 -0.00025
Rb7 0.00014 -0.00057 0.00165
Cs1 -0.00259 0.00775 -0.00259
Cs2 -0.01003 0.00053 -0.01442
Cs3 -0.00037 0.00160 -0.00070
Cs4 0.00587 -0.00664 -0.00521
Cs5 0.01211 0.00384 -0.00095
Cs6 -0.00352 -0.00982 -0.00258
Cs7 -0.00001 -0.00011 -0.00002
Tl1 -0.00014 0.00023 0.00061
Tl2 0.00024 -0.00002 0.00113
Tl3 0.00017 0.00027 0.00013
Tl4 -0.00004 0.00023 0.00019
Tl5 -0.00011 0.00007 0.00044
Tl6 0.00003 -0.00017 0.00014
Tl7 -0.00043 -0.00028 0.00092

N4 moved by 0.01500 -0.00004 0.00013; energy -155623.815687
N1 -0.00574 -0.01030 0.00537
N2 0.00065 0.00182 -0.00440
N3 0.17348 -0.31170 -0.24208
N4 -0.19133 0.30492 0.23765
N5 0.00014 0.00145 -0.00310
N6 -0.00394 -0.00639 0.00209
N7 0.00644 0.00769 -0.00456
N8 0.00168 0.00049 0.00374
N9 0.00407 0.00751 -0.00381
K1 0.00003 0.00046 0.00095
K2 0.00000 -0.00002 0.00012
K3 0.00002 0.00001 0.00003
K4 -0.00012 -0.00002 -0.00003
K5 -0.00033 -0.00039 0.00024
K6 -0.00005 -0.00017 -0.00001
Rb1 0.00024 -0.00006 0.00041
Rb2 0.00002 0.00013 0.00020
Rb3 0.00002 0.00017 0.00015
Rb4 0.00014 -0.00011 -0.00005
Rb5 0.00010 0.00000 -0.00012
Rb6 -0.00121 -0.00076 0.00044
Rb7 -0.00026 0.00080 -0.00708
Cs1 0.00083 -0.00810 -0.00118
Cs2 0.01272 -0.00470 0.01016
Cs3 0.00035 -0.00027 0.00030
Cs4 0.00006 0.00128 0.00113
Cs5 0.00106 0.00494 0.00327
Cs6 0.00169 0.01125 0.00233
Cs7 0.00003 0.00002 0.00016
Tl1 -0.00001 -0.00010 -0.00032
Tl2 -0.00056 0.00007 -0.00050
Tl3 -0.00063 0.00003 0.00005
Tl4 -0.00012 0.00003 -0.00018
Tl5 0.00001 -0.00019 -0.00009
Tl6 -0.00018 0.00025 -0.00061
Tl7 0.00071 -0.00005 -0.00069

N4 moved by -0.01500 0.00004 -0.00013; energy -155623.816246
N1 0.00780 0.01083 -0.00581
N2 -0.00092 -0.00024 0.00461
N3 -0.16755 0.32402 0.25291
N4 0.18468 -0.31822 -0.24849
N5 0.00014 -0.00139 0.00049
N6 0.00467 0.00840 -0.00233
N7 -0.00692 -0.00865 0.00578
N8 -0.00039 -0.00324 -0.00112
N9 -0.00501 -0.00936 0.00445
K1 0.00002 0.00008 -0.00077
K2 0.00002 -0.00011 0.00000
K3 -0.00002 0.00012 -0.00011
K4 0.00014 0.00009 -0.00016
K5 0.00000 -0.00015 -0.00032
K6 -0.00004 -0.00009 -0.00005
Rb1 0.00013 0.00006 -0.00055
Rb2 0.00010 0.00014 0.00015
Rb3 0.00009 0.00009 0.00018
Rb4 -0.00002 -0.00004 0.00005
Rb5 0.00003 -0.00001 -0.00009
Rb6 0.00068 0.00008 -0.00016
Rb7 -0.00029 -0.00075 0.00627
Cs1 -0.00130 0.00830 0.00065
Cs2 -0.01225 0.00471 -0.01010
Cs3 -0.00115 0.00157 -0.00017
Cs4 0.00075 -0.00060 -0.00179
Cs5 -0.00142 -0.00457 -0.00363
Cs6 -0.00203 -0.01124 -0.00227
Cs7 -0.00001 -0.00007 0.00004
Tl1 -0.00016 0.00022 0.00029
Tl2 0.00048 0.00004 0.00064
Tl3 0.00029 0.00021 -0.00014
Tl4 -0.00005 0.00020 0.00017
Tl5 -0.00001 -0.00003 0.00041
Tl6 0.00005 -0.00004 0.00011
Tl7 -0.00053 -0.00039 0.00088

N4 moved by 0.00627 0.01363 0.00017; energy -155623.814582
N1 0.00952 0.01546 -0.00636
N2 -0.00118 0.00440 0.00646
N3 -0.23091 0.45014 0.37233
N4 0.21884 -0.46385 -0.37481
N5 -0.00093 0.00010 -0.00084
N6 0.00375 0.01481 -0.00305
N7 -0.00692 -0.01503 0.00812
N8 0.00271 -0.00531 -0.00301
N9 -0.00549 -0.01610 0.00459
K1 0.00004 0.00023 -0.00054
K2 0.00008 -0.00011 -0.00014
K3 -0.00007 0.00019 -0.00016
K4 0.00016 0.00019 -0.00024
K5 -0.00022 -0.00023 -0.00109
K6 -0.00004 -0.00014 -0.00014
Rb1 0.00016 0.00006 -0.00085
Rb2 0.00009 0.00013 0.00014
Rb3 0.00006 0.00003 0.00017
Rb4 -0.00001 -0.00006 0.00011
Rb5 0.00006 0.00001 -0.00004
Rb6 0.00037 0.00004 -0.00036
Rb7 -0.00199 -0.00067 0.00860
Cs1 -0.00167 0.00769 -0.00006
Cs2 -0.00582 0.00005 -0.00811
Cs3 -0.00010 0.00139 -0.00080
Cs4 0.00456 -0.00196 -0.00333
Cs5 0.01814 0.00717 0.00127
Cs6 -0.00269 0.00123 -0.00211
Cs7 0.00001 -0.00010 -0.00002
Tl1 -0.00039 0.00031 0.00089
Tl2 0.00010 -0.00017 0.00141
Tl3 0.00034 0.00036 0.00021
Tl4 0.00004 0.00018 0.00017
Tl5 -0.00012 0.00006 0.00053
Tl6 -0.00004 -0.00016 0.00023
Tl7 -0.00044 -0.00034 0.00084

N4 moved by -0.00627 -0.01363 -0.00017; energy -155623.815201
N1 -0.00760 -0.01495 0.00593
N2 0.00085 -0.00277 -0.00612
N3 0.21083 -0.43550 -0.34833
N4 -0.19940 0.44913 0.35032
N5 0.00123 -0.00006 -0.00173
N6 -0.00300 -0.01277 0.00278
N7 0.00642 0.01409 -0.00693
N8 -0.00141 0.00252 0.00549
N9 0.00458 0.01416 -0.00393
K1 0.00000 0.00031 0.00071
K2 -0.00005 -0.00002 0.00025
K3 0.00006 -0.00006 0.00007
K4 -0.00014 -0.00011 0.00005
K5 -0.00013 -0.00032 0.00099
K6 -0.00005 -0.00012 0.00007
Rb1 0.00022 -0.00006 0.00070
Rb2 0.00002 0.00013 0.00021
Rb3 0.00006 0.00023 0.00016
Rb4 0.00014 -0.00009 -0.00011
Rb5 0.00007 -0.00003 -0.00016
Rb6 -0.00090 -0.00071 0.00064
Rb7 0.00140 0.00067 -0.00938
Cs1 0.00113 -0.00746 -0.00051
Cs2 0.00653 -0.00025 0.00857
Cs3 -0.00071 -0.00008 0.00094
Cs4 -0.00386 0.00265 0.00285
Cs5 -0.01835 -0.00697 -0.00173
Cs6 0.00227 -0.00163 0.00218
Cs7 0.00001 0.00006 0.00022
Tl1 0.00020 -0.00019 -0.00091
Tl2 -0.00015 0.00028 -0.00127
Tl3 -0.00069 -0.00012 -0.00030
Tl4 -0.00022 0.00005 -0.00018
Tl5 0.00012 -0.00028 -0.00020
Tl6 -0.00010 0.00037 -0.00072
Tl7 0.00061 -0.00010 -0.00064

N4 moved by 0.00066 0.00031 0.01498; energy -155623.814092
N1 0.01168 0.02028 -0.00862
N2 -0.00132 0.00087 0.00719
N3 -0.26169 0.52805 0.42563
N4 0.25299 -0.52553 -0.44303
N5 -0.00039 -0.00325 -0.00053
N6 0.00623 0.01765 -0.00546
N7 -0.01040 -0.01758 0.00931
N8 0.00010 -0.00324 -0.00130
N9 -0.00761 -0.01939 0.00648
K1 0.00004 0.00020 -0.00117
K2 0.00012 -0.00012 -0.00019
K3 -0.00007 0.00022 -0.00027
K4 0.00018 0.00020 -0.00034
K5 -0.00014 -0.00023 -0.00094
K6 -0.00004 -0.00014 -0.00016
Rb1 -0.00002 0.00009 -0.00100
Rb2 0.00008 0.00016 0.00017
Rb3 0.00008 0.00004 0.00013
Rb4 -0.00005 -0.00006 0.00010
Rb5 0.00005 0.00000 -0.00004
Rb6 0.00058 0.00055 -0.00044
Rb7 -0.00042 -0.00204 0.01117
Cs1 -0.00293 0.01007 -0.00083
Cs2 -0.00197 -0.00205 -0.00497
Cs3 -0.00008 0.00173 -0.00086
Cs4 0.00185 -0.00294 0.00401
Cs5 0.01623 0.00618 0.00147
Cs6 -0.00261 -0.01011 -0.00158
Cs7 0.00000 -0.00014 -0.00005
Tl1 -0.00041 0.00035 0.00119
Tl2 0.00057 -0.00010 0.00175
Tl3 0.00033 0.00033 0.00037
Tl4 -0.00001 0.00032 0.00023
Tl5 -0.00015 0.00013 0.00058
Tl6 0.00004 -0.00021 0.00045
Tl7 -0.00083 -0.00031 0.00152

N4 moved by -0.00066 -0.00031 -0.01498; energy -155623.814134
N1 -0.00964 -0.01968 0.00811
N2 0.00103 0.00077 -0.00679
N3 0.24165 -0.48825 -0.41024
N4 -0.23350 0.48511 0.42781
N5 0.00068 0.00340 -0.00199
N6 -0.00548 -0.01555 0.00516
N7 0.00983 0.01651 -0.00796
N8 0.00120 0.00035 0.00367
N9 0.00665 0.01736 -0.00578
K1 0.00000 0.00033 0.00135
K2 -0.00009 -0.00001 0.00031
K3 0.00007 -0.00009 0.00018
K4 -0.00016 -0.00013 0.00015
K5 -0.00020 -0.00031 0.00084
K6 -0.00005 -0.00012 0.00011
Rb1 0.00039 -0.00009 0.00084
Rb2 0.00003 0.00011 0.00018
Rb3 0.00003 0.00022 0.00020
Rb4 0.00017 -0.00009 -0.00010
Rb5 0.00009 -0.00001 -0.00017
Rb6 -0.00109 -0.00123 0.00074
Rb7 -0.00016 0.00208 -0.01181
Cs1 0.00242 -0.00982 0.00025
Cs2 0.00248 0.00201 0.00517
Cs3 -0.00074 -0.00042 0.00100
Cs4 -0.00098 0.00349 -0.00484
Cs5 -0.01676 -0.00596 -0.00210
Cs6 0.00240 0.01020 0.00155
Cs7 0.00002 0.00010 0.00025
Tl1 0.00023 -0.00023 -0.00121
Tl2 -0.00063 0.00021 -0.00160
Tl3 -0.00067 -0.00009 -0.00047
Tl4 -0.00016 -0.00009 -0.00024
Tl5 0.00016 -0.00035 -0.00026
Tl6 -0.00017 0.00041 -0.00096
Tl7 0.00099 -0.00014 -0.00134

N5 moved by 0.01500 -0.00004 0.00013; energy -155623.816921
N1 0.00203 0.00080 -0.00098
N2 -0.04641 -0.00339 -0.00350
N3 -0.00144 0.00357 0.00342
N4 0.00052 -0.00434 -0.00330
N5 -0.06192 0.00960 0.02079
N6 0.00035 0.00055 -0.00003
N7 -0.00052 -0.00052 0.00121
N8 0.09683 -0.00890 -0.01267
N9 -0.00018 -0.00082 0.00108
K1 0.00136 0.00025 0.00004
K2 0.00002 -0.00007 0.00006
K3 -0.00003 0.00008 -0.00003
K4 0.00004 0.00005 -0.00008
K5 -0.00018 -0.00026 -0.00006
K6 -0.00014 -0.00022 0.00012
Rb1 0.00019 0.00000 -0.00009
Rb2 0.00007 0.00013 0.00018
Rb3 0.00006 0.00012 0.00017
Rb4 0.00005 -0.00007 0.00000
Rb5 0.00007 0.00000 -0.00011
Rb6 0.00627 0.00397 -0.00241
Rb7 -0.00028 0.00002 -0.00038
Cs1 -0.00015 0.00015 -0.00018
Cs2 0.00241 0.00011 0.00001
Cs3 0.00028 0.00067 -0.00123
Cs4 0.00119 -0.00191 -0.00026
Cs5 -0.00096 0.00010 -0.00184
Cs6 -0.00001 -0.00010 -0.00017
Cs7 0.00004 -0.00004 0.00003
Tl1 0.00024 0.00002 -0.00001
Tl2 -0.00011 0.00032 0.00025
Tl3 -0.00014 -0.00004 -0.00013
Tl4 0.00012 0.00011 0.00024
Tl5 0.00013 -0.00005 0.00024
Tl6 -0.00010 0.00028 -0.00041
Tl7 0.00034 -0.00016 0.00002

N5 moved by -0.01500 0.00004 -0.00013; energy -155623.816915
N1 0.00019 -0.00011 0.00046
N2 0.04622 0.00514 0.00400
N3 -0.00014 0.00222 0.00183
N4 0.00055 -0.00200 -0.00232
N5 0.06174 -0.00260 -0.01321
N6 0.00038 0.00155 -0.00027
N7 -0.00022 -0.00059 0.00014
N8 -0.09517 -0.00138 0.00509
N9 -0.00076 -0.00121 -0.00031
K1 -0.00131 0.00030 0.00015
K2 0.00000 -0.00005 0.00006
K3 0.00002 0.00005 -0.00006
K4 -0.00002 0.00003 -0.00011
K5 -0.00017 -0.00028 -0.00004
K6 0.00004 -0.00005 -0.00018
Rb1 0.00019 0.00000 -0.00006
Rb2 0.00005 0.00014 0.00016
Rb3 0.00005 0.00014 0.00017
Rb4 0.00007 -0.00008 0.00001
Rb5 0.00007 -0.00001 -0.00010
Rb6 -0.00648 -0.00438 0.00252
Rb7 -0.00029 0.00004 -0.00032
Cs1 -0.00038 0.00010 -0.00034
Cs2 -0.00207 -0.00027 0.00035
Cs3 -0.00113 0.00069 0.00134
Cs4 -0.00052 0.00267 -0.00022
Cs5 0.00041 0.00005 0.00125
Cs6 -0.00011 0.00020 0.00008
Cs7 -0.00002 -0.00001 0.00016
Tl1 -0.00042 0.00009 -0.00002
Tl2 0.00005 -0.00021 -0.00011
Tl3 -0.00023 0.00028 0.00004
Tl4 -0.00028 0.00012 -0.00025
Tl5 -0.00012 -0.00017 0.00007
Tl6 -0.00004 -0.00008 -0.00009
Tl7 -0.00014 -0.00028 0.00015

N5 moved by 0.00627 0.01363 0.00017; energy -155623.814255
N1 0.00114 0.00047 -0.00105
N2 -0.02208 0.01620 0.07532
N3 -0.00246 0.00239 0.00486
N4 0.00181 -0.00407 -0.00602
N5 -0.01402 -0.44503 -0.52384
N6 0.00006 0.00208 -0.00046
N7 -0.00110 0.00153 0.00032
N8 0.02928 0.41209 0.45046
N9 0.00089 -0.00109 -0.00086
K1 0.00054 0.00092 -0.00023
K2 0.00001 -0.00005 0.00000
K3 0.00000 0.00009 -0.00017
K4 0.00003 0.00008 -0.00021
K5 -0.00011 -0.00029 0.00021
K6 -0.00004 -0.00016 0.00005
Rb1 0.00019 0.00003 -0.00006
Rb2 0.00006 0.00013 0.00020
Rb3 0.00006 0.00012 0.00014
Rb4 0.00005 -0.00007 0.00000
Rb5 0.00006 -0.00001 -0.00009
Rb6 0.00722 0.00594 -0.00236
Rb7 -0.00025 -0.00011 -0.00035
Cs1 0.00192 -0.00051 -0.00146
Cs2 0.00051 0.00019 0.00125
Cs3 0.00070 0.00216 0.00232
Cs4 -0.00164 0.00758 -0.00008
Cs5 -0.00112 0.00215 0.00095
Cs6 -0.00213 -0.00352 -0.00064
Cs7 0.00004 -0.00006 0.00000
Tl1 0.00013 0.00013 0.00025
Tl2 0.00073 0.00025 0.00048
Tl3 -0.00024 0.00015 0.00003
Tl4 -0.00006 0.00027 0.00018
Tl5 0.00003 -0.00011 0.00020
Tl6 0.00008 0.00023 -0.00002
Tl7 -0.00028 -0.00011 0.00069

N5 moved by -0.00627 -0.01363 -0.00017; energy -155623.814315
N1 0.00104 0.00020 0.00055
N2 0.02066 -0.01483 -0.07231
N3 0.00091 0.00322 0.00025
N4 -0.00078 -0.00214 0.00054
N5 0.02004 0.43494 0.49043
N6 0.00063 -0.00001 0.00016
N7 0.00038 -0.00258 0.00099
N8 -0.03300 -0.40427 -0.41959
N9 -0.00182 -0.00094 0.00159
K1 -0.00047 -0.00034 0.00037
K2 0.00001 -0.00007 0.00012
K3 -0.00001 0.00004 0.00008
K4 -0.00001 0.00000 0.00001
K5 -0.00023 -0.00025 -0.00031
K6 -0.00006 -0.00010 -0.00011
Rb1 0.00019 -0.00003 -0.00009
Rb2 0.00006 0.00014 0.00015
Rb3 0.00005 0.00014 0.00019
Rb4 0.00007 -0.00009 0.00000
Rb5 0.00008 0.00000 -0.00012
Rb6 -0.00738 -0.00644 0.00248
Rb7 -0.00032 0.00017 -0.00035
Cs1 -0.00238 0.00074 0.00090
Cs2 -0.00005 -0.00029 -0.00089
Cs3 -0.00152 -0.00084 -0.00217
Cs4 0.00253 -0.00739 -0.00029
Cs5 0.00053 -0.00195 -0.00152
Cs6 0.00194 0.00351 0.00053
Cs7 -0.00002 0.00002 0.00020
Tl1 -0.00032 -0.00002 -0.00028
Tl2 -0.00078 -0.00014 -0.00032
Tl3 -0.00011 0.00009 -0.00013
Tl4 -0.00010 -0.00003 -0.00018
Tl5 -0.00002 -0.00010 0.00011
Tl6 -0.00020 -0.00001 -0.00049
Tl7 0.00047 -0.00032 -0.00051

N5 moved by 0.00066 0.00031 0.01498; energy -155623.811008
N1 -0.00080 -0.00310 0.00049
N2 -0.00233 0.08356 0.06357
N3 0.00100 0.00126 -0.00011
N4 -0.00120 -0.00180 -0.00215
N5 0.02086 -0.59870 -0.85741
N6 0.00041 0.00104 -0.00132
N7 0.00043 0.00518 -0.00075
N8 -0.01446 0.51978 0.79231
N9 0.00080 -0.00158 -0.00097
K1 -0.00003 -0.00113 -0.00110
K2 0.00004 -0.00009 -0.00014
K3 0.00001 0.00010 -0.00035
K4 0.00011 0.00014 -0.00038
K5 -0.00015 -0.00033 0.00027
K6 0.00011 0.00008 -0.00020
Rb1 0.00019 0.00006 -0.00001
Rb2 0.00005 0.00014 0.00023
Rb3 0.00006 0.00009 0.00008
Rb4 0.00003 -0.00006 0.00001
Rb5 0.00006 -0.00001 -0.00007
Rb6 -0.00023 0.00043 0.00205
Rb7 -0.00021 -0.00013 -0.00013
Cs1 0.00191 -0.00037 -0.00178
Cs2 -0.00204 -0.00101 0.00303
Cs3 -0.00102 0.00313 0.00269
Cs4 0.00058 -0.00566 0.00025
Cs5 -0.00242 0.00324 -0.00077
Cs6 -0.00218 -0.00442 -0.00133
Cs7 0.00007 -0.00005 -0.00013
Tl1 0.00016 0.00065 0.00065
Tl2 0.00108 -0.00019 0.00075
Tl3 0.00009 0.00026 0.00006
Tl4 -0.00033 0.00027 0.00019
Tl5 -0.00006 -0.00035 0.00033
Tl6 -0.00008 -0.00015 0.00069
Tl7 -0.00051 -0.00024 0.00145

N5 moved by -0.00066 -0.00031 -0.01498; energy -155623.811245
N1 0.00283 0.00359 -0.00087
N2 0.00153 -0.07719 -0.06110
N3 -0.00259 0.00436 0.00539
N4 0.00232 -0.00426 -0.00354
N5 -0.01839 0.53694 0.78954
N6 0.00015 0.00074 0.00115
N7 -0.00102 -0.00597 0.00193
N8 0.01398 -0.46565 -0.72592
N9 -0.00154 -0.00018 0.00153
K1 0.00008 0.00158 0.00092
K2 -0.00002 -0.00003 0.00026
K3 -0.00002 0.00004 0.00027
K4 -0.00009 -0.00006 0.00018
K5 -0.00020 -0.00021 -0.00036
K6 -0.00020 -0.00034 0.00014
Rb1 0.00018 -0.00006 -0.00013
Rb2 0.00006 0.00013 0.00012
Rb3 0.00005 0.00017 0.00025
Rb4 0.00009 -0.00009 0.00000
Rb5 0.00008 0.00000 -0.00014
Rb6 -0.00030 -0.00107 -0.00171
Rb7 -0.00036 0.00020 -0.00058
Cs1 -0.00220 0.00058 0.00113
Cs2 0.00269 0.00093 -0.00277
Cs3 0.00026 -0.00188 -0.00244
Cs4 0.00011 0.00646 -0.00075
Cs5 0.00175 -0.00296 0.00016
Cs6 0.00183 0.00422 0.00118
Cs7 -0.00005 0.00001 0.00033
Tl1 -0.00033 -0.00052 -0.00068
Tl2 -0.00113 0.00032 -0.00062
Tl3 -0.00045 -0.00001 -0.00016
Tl4 0.00017 -0.00004 -0.00020
Tl5 0.00006 0.00014 -0.00002
Tl6 -0.00004 0.00033 -0.00121
Tl7 0.00070 -0.00019 -0.00128

N6 moved by 0.01500 -0.00004 0.00013; energy -155623.816192
N1 -0.00428 -0.01168 0.00754
N2 -0.00057 -0.00247 -0.00264
N3 0.00420 -0.00442 -0.00182
N4 -0.00377 0.00243 0.00306
N5 0.00012 -0.00034 -0.00114
N6 -0.17199 -0.31899 0.13538
N7 0.00644 0.01252 -0.00565
N8 0.00020 0.00252 0.00446
N9 0.15584 0.31941 -0.14167
K1 0.00000 0.00064 0.00052
K2 -0.00013 -0.00007 0.00032
K3 0.00003 -0.00001 0.00019
K4 -0.00010 -0.00007 0.00016
K5 -0.00021 -0.00029 0.00034
K6 0.00000 -0.00039 0.00050
Rb1 0.00021 0.00000 0.00018
Rb2 0.00004 0.00014 0.00025
Rb3 0.00005 0.00017 0.00023
Rb4 0.00012 -0.00006 -0.00007
Rb5 0.00006 -0.00005 -0.00017
Rb6 0.00673 0.00215 0.01006
Rb7 -0.00042 0.00022 0.00017
Cs1 -0.00350 -0.00190 -0.00102
Cs2 -0.00127 0.00632 -0.00001
Cs3 -0.00215 -0.00135 0.00233
Cs4 0.00348 -0.00342 0.00101
Cs5 0.00226 0.00575 -0.00303
Cs6 0.00863 -0.00706 -0.00484
Cs7 -0.00005 0.00002 0.00028
Tl1 0.00062 -0.00043 -0.00123
Tl2 -0.00064 0.00060 -0.00123
Tl3 -0.00067 -0.00004 -0.00013
Tl4 0.00003 -0.00020 -0.00010
Tl5 0.00017 -0.00011 -0.00007
Tl6 0.00012 0.00031 -0.00134
Tl7 0.00039 0.00017 -0.00081

N6 moved by -0.01500 0.00004 -0.00013; energy -155623.816060
N1 0.00633 0.01203 -0.00798
N2 0.00028 0.00402 0.00299
N3 -0.00573 0.01005 0.00700
N4 0.00482 -0.00866 -0.00863
N5 0.00015 0.00030 -0.00138
N6 0.16588 0.32738 -0.13878
N7 -0.00698 -0.01321 0.00697
N8 0.00113 -0.00523 -0.00187
N9 -0.14995 -0.32788 0.14542
K1 0.00004 -0.00010 -0.00036
K2 0.00015 -0.00005 -0.00021
K3 -0.00004 0.00014 -0.00027
K4 0.00012 0.00014 -0.00035
K5 -0.00013 -0.00025 -0.00044
K6 -0.00009 0.00012 -0.00057
Rb1 0.00017 0.00000 -0.00033
Rb2 0.00007 0.00013 0.00010
Rb3 0.00006 0.00009 0.00010
Rb4 0.00000 -0.00009 0.00008
Rb5 0.00007 0.00004 -0.00004
Rb6 -0.00720 -0.00287 -0.00984
Rb7 -0.00015 -0.00016 -0.00086
Cs1 0.00294 0.00211 0.00055
Cs2 0.00186 -0.00630 0.00037
Cs3 0.00142 0.00261 -0.00219
Cs4 -0.00291 0.00415 -0.00160
Cs5 -0.00278 -0.00551 0.00247
Cs6 -0.00885 0.00713 0.00491
Cs7 0.00006 -0.00006 -0.00008
Tl1 -0.00080 0.00055 0.00119
Tl2 0.00059 -0.00050 0.00135
Tl3 0.00030 0.00028 0.00005
Tl4 -0.00019 0.00042 0.00008
Tl5 -0.00018 -0.00011 0.00038
Tl6 -0.00026 -0.00010 0.00082
Tl7 -0.00020 -0.00062 0.00098

N6 moved by 0.00627 0.01363 0.00017; energy -155623.810804
N1 -0.01914 -0.03109 0.01544
N2 -0.00287 -0.00530 -0.00390
N3 0.00897 -0.01691 -0.01070
N4 -0.00800 0.01589 0.01461
N5 -0.00032 0.00115 -0.00111
N6 -0.35128 -0.80594 0.36291
N7 0.01832 0.03124 -0.01287
N8 0.00000 0.00518 0.00590
N9 0.34477 0.79037 -0.36156
K1 0.00027 0.00095 0.00166
K2 -0.00021 -0.00004 0.00065
K3 0.00004 -0.00007 0.00061
K4 -0.00029 -0.00024 0.00057
K5 -0.00033 -0.00046 0.00100
K6 -0.00021 -0.00059 0.00081
Rb1 0.00022 0.00002 0.00041
Rb2 0.00003 0.00015 0.00022
Rb3 0.00005 0.00023 0.00026
Rb4 0.00022 -0.00003 -0.00016
Rb5 0.00006 -0.00010 -0.00027
Rb6 0.01137 0.00454 0.01932
Rb7 -0.00050 0.00025 0.00091
Cs1 -0.01444 -0.00036 -0.01276
Cs2 -0.00454 0.01555 0.00201
Cs3 -0.00662 -0.00278 0.00517
Cs4 0.00150 -0.00287 -0.00172
Cs5 0.00821 0.01266 -0.00845
Cs6 0.01482 -0.01289 -0.00702
Cs7 -0.00008 0.00009 0.00051
Tl1 0.00096 -0.00121 -0.00280
Tl2 -0.00163 0.00187 -0.00410
Tl3 -0.00148 -0.00020 -0.00036
Tl4 0.00038 -0.00036 -0.00027
Tl5 0.00021 0.00009 -0.00045
Tl6 -0.00003 0.00057 -0.00208
Tl7 0.00155 0.00065 -0.00242

N6 moved by -0.00627 -0.01363 -0.00017; energy -155623.810140
N1 0.02140 0.03191 -0.01598
N2 0.00265 0.00705 0.00444
N3 -0.01068 0.02270 0.01597
N4 0.00916 -0.02216 -0.02034
N5 0.00059 -0.00107 -0.00143
N6 0.38673 0.89042 -0.41285
N7 -0.01913 -0.03246 0.01417
N8 0.00127 -0.00815 -0.00356
N9 -0.38063 -0.87511 0.41239
K1 -0.00022 -0.00043 -0.00150
K2 0.00024 -0.00009 -0.00054
K3 -0.00005 0.00020 -0.00070
K4 0.00032 0.00031 -0.00077
K5 -0.00001 -0.00008 -0.00113
K6 0.00013 0.00034 -0.00089
Rb1 0.00016 -0.00002 -0.00056
Rb2 0.00008 0.00011 0.00012
Rb3 0.00006 0.00003 0.00007
Rb4 -0.00010 -0.00012 0.00017
Rb5 0.00007 0.00010 0.00006
Rb6 -0.01216 -0.00524 -0.01955
Rb7 -0.00008 -0.00020 -0.00163
Cs1 0.01424 0.00068 0.01239
Cs2 0.00528 -0.01599 -0.00170
Cs3 0.00588 0.00415 -0.00509
Cs4 -0.00068 0.00415 0.00109
Cs5 -0.00892 -0.01275 0.00807
Cs6 -0.01505 0.01307 0.00699
Cs7 0.00011 -0.00013 -0.00031
Tl1 -0.00116 0.00138 0.00282
Tl2 0.00159 -0.00180 0.00430
Tl3 0.00119 0.00045 0.00025
Tl4 -0.00056 0.00059 0.00024
Tl5 -0.00021 -0.00030 0.00078
Tl6 -0.00009 -0.00040 0.00160
Tl7 -0.00141 -0.00111 0.00263

N6 moved by 0.00066 0.00031 0.01498; energy -155623.816011
N1 0.00754 0.01038 -0.00404
N2 0.00172 0.00284 0.00154
N3 -0.00467 0.00798 0.00484
N4 0.00238 -0.00663 -0.00748
N5 0.00025 -0.00038 -0.00246
N6 0.12760 0.33796 -0.19167
N7 -0.00718 -0.00858 0.00297
N8 0.00018 -0.00353 0.00037
N9 -0.13350 -0.33216 0.17137
K1 -0.00023 -0.00019 -0.00078
K2 0.00017 -0.00006 -0.00027
K3 -0.00006 0.00015 -0.00044
K4 0.00018 0.00018 -0.00046
K5 -0.00013 -0.00016 -0.00012
K6 -0.00004 0.00023 -0.00070
Rb1 0.00020 -0.00002 -0.00021
Rb2 0.00007 0.00013 0.00019
Rb3 0.00004 0.00005 0.00008
Rb4 -0.00001 -0.00008 0.00006
Rb5 0.00008 0.00002 -0.00005
Rb6 -0.00038 0.00139 -0.00125
Rb7 -0.00037 0.00004 -0.00080
Cs1 0.00993 -0.00210 0.01146
Cs2 0.00209 -0.00626 0.00031
Cs3 0.00265 0.00190 -0.00208
Cs4 0.00224 -0.00029 0.00680
Cs5 -0.00356 -0.00741 0.00248
Cs6 -0.00700 0.00558 0.00392
Cs7 0.00009 -0.00006 -0.00010
Tl1 -0.00089 0.00097 0.00154
Tl2 0.00112 -0.00090 0.00199
Tl3 0.00085 0.00030 0.00008
Tl4 -0.00047 0.00027 0.00019
Tl5 0.00008 -0.00033 0.00058
Tl6 -0.00024 -0.00047 0.00067
Tl7 -0.00067 -0.00076 0.00145

N6 moved by -0.00066 -0.00031 -0.01498; energy -155623.816008
N1 -0.00525 -0.00992 0.00360
N2 -0.00204 -0.00125 -0.00115
N3 0.00313 -0.00231 0.00029
N4 -0.00140 0.00045 0.00197
N5 0.00002 0.00036 -0.00003
N6 -0.12331 -0.32813 0.19773
N7 0.00636 0.00790 -0.00182
N8 0.00108 0.00078 0.00215
N9 0.12896 0.32245 -0.17685
K1 0.00029 0.00074 0.00096
K2 -0.00014 -0.00007 0.00039
K3 0.00005 -0.00001 0.00036
K4 -0.00016 -0.00010 0.00027
K5 -0.00021 -0.00038 0.00002
K6 -0.00006 -0.00049 0.00064
Rb1 0.00018 0.00002 0.00006
Rb2 0.00005 0.00014 0.00015
Rb3 0.00008 0.00020 0.00025
Rb4 0.00014 -0.00007 -0.00006
Rb5 0.00006 -0.00003 -0.00017
Rb6 -0.00030 -0.00218 0.00135
Rb7 -0.00020 0.00002 0.00011
Cs1 -0.01012 0.00209 -0.01167
Cs2 -0.00151 0.00627 -0.00008
Cs3 -0.00343 -0.00065 0.00216
Cs4 -0.00157 0.00102 -0.00726
Cs5 0.00300 0.00764 -0.00304
Cs6 0.00685 -0.00566 -0.00405
Cs7 -0.00006 0.00001 0.00030
Tl1 0.00072 -0.00085 -0.00160
Tl2 -0.00117 0.00101 -0.00187
Tl3 -0.00120 -0.00006 -0.00018
Tl4 0.00030 -0.00005 -0.00021
Tl5 -0.00008 0.00012 -0.00026
Tl6 0.00012 0.00067 -0.00119
Tl7 0.00085 0.00032 -0.00127

N7 moved by 0.01500 -0.00004 0.00013; energy -155623.815237
N1 0.25236 0.41933 -0.22992
N2 -0.00044 0.00303 0.00071
N3 -0.00885 0.01324 0.01112
N4 0.00715 -0.01328 -0.01286
N5 -0.00001 -0.00072 -0.00048
N6 0.00704 0.01834 -0.00753
N7 -0.26694 -0.42204 0.22470
N8 -0.00009 -0.00261 0.00049
N9 -0.00478 -0.01701 0.00731
K1 0.00004 0.00025 -0.00052
K2 0.00010 -0.00014 -0.00013
K3 -0.00003 0.00022 -0.00026
K4 0.00016 0.00024 -0.00024
K5 -0.00031 -0.00021 -0.00050
K6 -0.00011 -0.00012 0.00002
Rb1 0.00026 0.00005 -0.00047
Rb2 0.00010 0.00015 0.00020
Rb3 0.00004 0.00004 0.00017
Rb4 0.00000 -0.00007 0.00012
Rb5 0.00007 0.00001 0.00002
Rb6 0.00063 0.00044 0.00034
Rb7 -0.00022 -0.00010 -0.00103
Cs1 0.00203 -0.00510 0.00411
Cs2 0.00414 0.00757 -0.00244
Cs3 -0.00147 -0.00335 -0.00489
Cs4 -0.00270 -0.00239 0.00220
Cs5 -0.00347 0.00766 0.00206
Cs6 0.01550 -0.00312 0.00227
Cs7 0.00007 -0.00018 -0.00002
Tl1 -0.00001 0.00053 0.00061
Tl2 0.00024 -0.00055 0.00148
Tl3 0.00072 0.00004 0.00043
Tl4 -0.00020 0.00000 0.00055
Tl5 -0.00019 0.00034 0.00043
Tl6 -0.00011 -0.00002 0.00038
Tl7 -0.00071 -0.00045 0.00155

N7 moved by -0.01500 0.00004 -0.00013; energy -155623.815552
N1 -0.25405 -0.40201 0.22016
N2 0.00014 -0.00144 -0.00035
N3 0.00736 -0.00760 -0.00602
N4 -0.00619 0.00705 0.00732
N5 0.00030 0.00079 -0.00192
N6 -0.00642 -0.01642 0.00724
N7 0.26965 0.40445 -0.21405
N8 0.00139 -0.00018 0.00195
N9 0.00396 0.01503 -0.00675
K1 0.00000 0.00028 0.00068
K2 -0.00007 0.00002 0.00025
K3 0.00003 -0.00009 0.00017
K4 -0.00014 -0.00016 0.00005
K5 -0.00004 -0.00033 0.00041
K6 0.00002 -0.00014 -0.00008
Rb1 0.00012 -0.00005 0.00031
Rb2 0.00002 0.00011 0.00014
Rb3 0.00008 0.00022 0.00016
Rb4 0.00012 -0.00008 -0.00012
Rb5 0.00006 -0.00002 -0.00023
Rb6 -0.00114 -0.00111 -0.00006
Rb7 -0.00036 0.00016 0.00033
Cs1 -0.00254 0.00542 -0.00454
Cs2 -0.00362 -0.00774 0.00277
Cs3 0.00064 0.00477 0.00513
Cs4 0.00333 0.00305 -0.00282
Cs5 0.00298 -0.00767 -0.00264
Cs6 -0.01514 0.00318 -0.00228
Cs7 -0.00005 0.00014 0.00022
Tl1 -0.00016 -0.00042 -0.00064
Tl2 -0.00029 0.00065 -0.00132
Tl3 -0.00108 0.00020 -0.00053
Tl4 0.00003 0.00024 -0.00057
Tl5 0.00018 -0.00055 -0.00012
Tl6 -0.00002 0.00022 -0.00088
Tl7 0.00089 0.00002 -0.00138

N7 moved by 0.00627 0.01363 0.00017; energy -155623.809532
N1 0.51124 0.87956 -0.49275
N2 -0.00209 0.00864 0.00385
N3 -0.01239 0.02398 0.01793
N4 0.01082 -0.02525 -0.02258
N5 0.00007 0.00165 0.00406
N6 0.01501 0.03480 -0.01179
N7 -0.51670 -0.90332 0.50048
N8 -0.00084 -0.00656 -0.00593
N9 -0.01343 -0.03598 0.01362
K1 0.00011 0.00000 -0.00095
K2 0.00017 -0.00015 -0.00027
K3 -0.00006 0.00032 -0.00042
K4 0.00030 0.00036 -0.00042
K5 -0.00029 -0.00002 -0.00110
K6 -0.00010 -0.00008 0.00007
Rb1 0.00037 0.00000 -0.00078
Rb2 0.00010 0.00019 0.00014
Rb3 0.00005 -0.00002 0.00020
Rb4 -0.00006 -0.00007 0.00020
Rb5 0.00009 0.00002 0.00009
Rb6 0.00141 0.00061 0.00037
Rb7 -0.00011 -0.00032 -0.00127
Cs1 0.00099 0.00091 0.00125
Cs2 0.00989 0.01219 -0.00521
Cs3 -0.00221 -0.00568 -0.01008
Cs4 -0.01729 0.00384 -0.00835
Cs5 -0.00705 0.01776 0.00506
Cs6 0.02235 -0.00639 0.00409
Cs7 0.00009 -0.00026 -0.00015
Tl1 0.00001 0.00090 0.00128
Tl2 0.00046 -0.00103 0.00340
Tl3 0.00133 -0.00003 0.00072
Tl4 -0.00021 -0.00011 0.00083
Tl5 -0.00024 0.00061 0.00074
Tl6 -0.00035 -0.00033 0.00096
Tl7 -0.00140 -0.00076 0.00269

N7 moved by -0.00627 -0.01363 -0.00017; energy -155623.810459
N1 -0.46090 -0.80065 0.43415
N2 0.00184 -0.00700 -0.00343
N3 0.01069 -0.01811 -0.01256
N4 -0.00969 0.01875 0.01670
N5 0.00020 -0.00170 -0.00660
N6 -0.01422 -0.03263 0.01149
N7 0.46794 0.82460 -0.44150
N8 0.00213 0.00379 0.00846
N9 0.01248 0.03374 -0.01291
K1 -0.00007 0.00052 0.00111
K2 -0.00014 0.00002 0.00038
K3 0.00006 -0.00018 0.00034
K4 -0.00027 -0.00028 0.00022
K5 -0.00005 -0.00052 0.00099
K6 0.00001 -0.00018 -0.00013
Rb1 0.00002 0.00000 0.00060
Rb2 0.00001 0.00007 0.00020
Rb3 0.00007 0.00028 0.00013
Rb4 0.00018 -0.00008 -0.00020
Rb5 0.00005 -0.00003 -0.00030
Rb6 -0.00192 -0.00126 -0.00011
Rb7 -0.00049 0.00038 0.00055
Cs1 -0.00170 -0.00127 -0.00136
Cs2 -0.00916 -0.01215 0.00543
Cs3 0.00139 0.00694 0.01014
Cs4 0.01777 -0.00321 0.00777
Cs5 0.00637 -0.01730 -0.00546
Cs6 -0.02220 0.00626 -0.00408
Cs7 -0.00007 0.00022 0.00035
Tl1 -0.00019 -0.00077 -0.00128
Tl2 -0.00049 0.00111 -0.00315
Tl3 -0.00164 0.00027 -0.00081
Tl4 0.00004 0.00034 -0.00084
Tl5 0.00023 -0.00080 -0.00042
Tl6 0.00022 0.00052 -0.00144
Tl7 0.00153 0.00030 -0.00245

N7 moved by 0.00066 0.00031 0.01498; energy -155623.815763
N1 -0.20242 -0.36707 0.22366
N2 -0.00021 -0.00214 -0.00191
N3 0.00383 -0.00619 -0.00366
N4 -0.00424 0.00664 0.00510
N5 0.00067 -0.00058 -0.00246
N6 -0.00550 -0.00966 0.00232
N7 0.19826 0.37730 -0.24008
N8 0.00101 0.00090 0.00374
N9 0.00674 0.01038 -0.00297
K1 0.00000 0.00030 0.00017
K2 -0.00006 -0.00003 0.00018
K3 0.00006 -0.00003 0.00007
K4 -0.00013 -0.00007 -0.00004
K5 -0.00013 -0.00038 0.00055
K6 -0.00001 -0.00010 -0.00016
Rb1 0.00013 -0.00009 -0.00009
Rb2 0.00002 0.00009 0.00018
Rb3 0.00005 0.00018 0.00014
Rb4 0.00013 -0.00008 -0.00009
Rb5 0.00005 -0.00001 -0.00020
Rb6 -0.00057 -0.00037 0.00034
Rb7 -0.00033 0.00025 0.00033
Cs1 -0.00033 -0.00264 0.00573
Cs2 -0.00434 -0.00651 0.00137
Cs3 0.00043 0.00444 0.00614
Cs4 0.01158 -0.00185 0.00941
Cs5 0.00277 -0.00617 -0.00281
Cs6 -0.00711 0.00295 -0.00144
Cs7 0.00003 0.00006 0.00015
Tl1 -0.00006 -0.00033 -0.00031
Tl2 0.00024 0.00042 -0.00093
Tl3 -0.00082 0.00006 -0.00049
Tl4 0.00011 0.00036 -0.00037
Tl5 -0.00006 -0.00039 -0.00039
Tl6 -0.00005 0.00045 -0.00057
Tl7 0.00025 -0.00008 -0.00060

N7 moved by -0.00066 -0.00031 -0.01498; energy -155623.815685
N1 0.21148 0.37907 -0.21793
N2 -0.00007 0.00370 0.00226
N3 -0.00539 0.01179 0.00872
N4 0.00524 -0.01276 -0.01060
N5 -0.00041 0.00060 -0.00005
N6 0.00609 0.01154 -0.00248
N7 -0.20553 -0.38939 0.23520
N8 0.00029 -0.00370 -0.00122
N9 -0.00764 -0.01227 0.00351
K1 0.00005 0.00023 -0.00001
K2 0.00009 -0.00009 -0.00007
K3 -0.00006 0.00017 -0.00016
K4 0.00015 0.00015 -0.00016
K5 -0.00021 -0.00016 -0.00064
K6 -0.00008 -0.00016 0.00010
Rb1 0.00025 0.00009 -0.00008
Rb2 0.00010 0.00017 0.00017
Rb3 0.00006 0.00008 0.00019
Rb4 -0.00001 -0.00008 0.00009
Rb5 0.00008 0.00000 -0.00002
Rb6 0.00006 -0.00032 -0.00008
Rb7 -0.00025 -0.00020 -0.00102
Cs1 -0.00007 0.00280 -0.00604
Cs2 0.00488 0.00629 -0.00101
Cs3 -0.00121 -0.00316 -0.00609
Cs4 -0.01103 0.00266 -0.00995
Cs5 -0.00326 0.00619 0.00229
Cs6 0.00675 -0.00285 0.00133
Cs7 -0.00001 -0.00011 0.00005
Tl1 -0.00012 0.00044 0.00029
Tl2 -0.00029 -0.00032 0.00108
Tl3 0.00047 0.00018 0.00039
Tl4 -0.00029 -0.00013 0.00037
Tl5 0.00005 0.00017 0.00071
Tl6 -0.00008 -0.00024 0.00006
Tl7 -0.00007 -0.00036 0.00078

N8 moved by 0.01500 -0.00004 0.00013; energy -155623.815776
N1 0.00173 0.00132 -0.00082
N2 0.09689 -0.01544 -0.02146
N3 -0.00085 0.00236 0.00224
N4 0.00148 -0.00129 -0.00330
N5 0.09596 -0.00475 -0.01172
N6 -0.00012 0.00050 -0.00052
N7 -0.00107 -0.00176 0.00105
N8 -0.21166 0.02406 0.02944
N9 -0.00047 -0.00108 -0.00008
K1 0.00087 0.00023 -0.00016
K2 0.00002 -0.00006 0.00005
K3 0.00000 0.00005 -0.00004
K4 0.00002 0.00005 -0.00010
K5 -0.00017 -0.00027 -0.00005
K6 -0.00002 -0.00012 0.00003
Rb1 0.00019 -0.00002 -0.00005
Rb2 0.00005 0.00013 0.00016
Rb3 0.00006 0.00013 0.00016
Rb4 0.00007 -0.00008 0.00000
Rb5 0.00007 0.00000 -0.00011
Rb6 0.00525 0.00178 -0.00456
Rb7 -0.00034 0.00002 -0.00034
Cs1 0.00036 -0.00018 -0.00098
Cs2 0.00419 0.00194 0.00096
Cs3 0.00500 -0.00724 0.00656
Cs4 0.00084 -0.00013 -0.00020
Cs5 0.00137 -0.00116 0.00236
Cs6 0.00017 0.00104 0.00114
Cs7 0.00002 -0.00002 0.00009
Tl1 0.00004 0.00010 -0.00001
Tl2 0.00018 0.00002 0.00020
Tl3 -0.00022 0.00000 -0.00002
Tl4 0.00014 0.00025 0.00012
Tl5 -0.00002 -0.00012 0.00010
Tl6 -0.00003 0.00012 -0.00034
Tl7 0.00000 -0.00036 0.00020

N8 moved by -0.01500 0.00004 -0.00013; energy -155623.815806
N1 0.00038 -0.00085 0.00042
N2 -0.09607 0.01235 0.01572
N3 -0.00055 0.00311 0.00272
N4 -0.00065 -0.00481 -0.00200
N5 -0.09600 0.00905 0.01505
N6 0.00078 0.00143 0.00033
N7 0.00044 0.00093 0.00018
N8 0.21228 -0.02654 -0.02645
N9 -0.00044 -0.00080 0.00070
K1 -0.00081 0.00032 0.00042
K2 0.00001 -0.00007 0.00006
K3 -0.00001 0.00008 -0.00005
K4 0.00000 0.00003 -0.00010
K5 -0.00017 -0.00027 -0.00004
K6 -0.00007 -0.00014 -0.00008
Rb1 0.00019 0.00002 -0.00010
Rb2 0.00006 0.00013 0.00019
Rb3 0.00005 0.00012 0.00017
Rb4 0.00006 -0.00007 0.00001
Rb5 0.00006 -0.00001 -0.00010
Rb6 -0.00570 -0.00238 0.00474
Rb7 -0.00023 0.00004 -0.00036
Cs1 -0.00082 0.00040 0.00042
Cs2 -0.00375 -0.00209 -0.00065
Cs3 -0.00576 0.00862 -0.00647
Cs4 -0.00018 0.00090 -0.00032
Cs5 -0.00199 0.00137 -0.00289
Cs6 -0.00038 -0.00109 -0.00132
Cs7 0.00000 -0.00002 0.00010
Tl1 -0.00021 0.00003 -0.00002
Tl2 -0.00021 0.00011 -0.00007
Tl3 -0.00014 0.00023 -0.00007
Tl4 -0.00029 -0.00001 -0.00012
Tl5 0.00002 -0.00010 0.00020
Tl6 -0.00011 0.00008 -0.00019
Tl7 0.00019 -0.00008 -0.00002

N8 moved by 0.00627 0.01363 0.00017; energy -155623.811258
N1 0.00336 0.00304 -0.00151
N2 0.01789 0.45146 0.47685
N3 -0.00081 0.01105 0.00312
N4 0.00268 -0.00715 -0.00467
N5 0.03722 0.40132 0.42277
N6 0.00371 0.00591 -0.00254
N7 -0.00183 -0.00587 0.00311
N8 -0.05884 -0.87123 -0.88897
N9 -0.00594 -0.00622 0.00509
K1 0.00050 0.00263 0.00460
K2 -0.00003 -0.00001 0.00022
K3 0.00000 0.00002 0.00021
K4 -0.00007 -0.00004 0.00018
K5 -0.00022 -0.00026 -0.00038
K6 -0.00021 -0.00026 0.00002
Rb1 0.00018 -0.00003 -0.00017
Rb2 0.00006 0.00014 0.00012
Rb3 0.00005 0.00017 0.00025
Rb4 0.00009 -0.00009 0.00000
Rb5 0.00007 0.00000 -0.00013
Rb6 0.00334 -0.00251 -0.00618
Rb7 -0.00031 0.00007 -0.00029
Cs1 -0.00396 0.00172 0.00197
Cs2 0.00558 0.00134 -0.00235
Cs3 -0.00586 0.00299 -0.00816
Cs4 -0.00030 0.00829 -0.00178
Cs5 0.00111 -0.00377 -0.00171
Cs6 0.00394 0.00765 0.00304
Cs7 -0.00003 0.00000 0.00030
Tl1 -0.00035 -0.00045 -0.00055
Tl2 -0.00130 -0.00014 -0.00038
Tl3 -0.00041 -0.00004 -0.00011
Tl4 0.00016 -0.00022 -0.00015
Tl5 0.00004 0.00011 0.00001
Tl6 -0.00016 0.00071 -0.00085
Tl7 0.00067 -0.00036 -0.00103

N8 moved by -0.00627 -0.01363 -0.00017; energy -155623.811144
N1 -0.00113 -0.00231 0.00098
N2 -0.02566 -0.43448 -0.44093
N3 -0.00080 -0.00545 0.00210
N4 -0.00165 0.00083 -0.00086
N5 -0.03072 -0.41217 -0.45778
N6 -0.00309 -0.00389 0.00228
N7 0.00109 0.00475 -0.00179
N8 0.06140 0.86395 0.88858
N9 0.00510 0.00432 -0.00440
K1 -0.00041 -0.00203 -0.00442
K2 0.00005 -0.00011 -0.00010
K3 -0.00001 0.00011 -0.00030
K4 0.00009 0.00011 -0.00038
K5 -0.00012 -0.00028 0.00028
K6 0.00012 0.00000 -0.00007
Rb1 0.00020 0.00003 0.00002
Rb2 0.00006 0.00012 0.00022
Rb3 0.00006 0.00009 0.00008
Rb4 0.00004 -0.00006 0.00000
Rb5 0.00006 -0.00001 -0.00008
Rb6 -0.00367 0.00184 0.00628
Rb7 -0.00026 -0.00001 -0.00042
Cs1 0.00351 -0.00151 -0.00252
Cs2 -0.00515 -0.00143 0.00266
Cs3 0.00493 -0.00170 0.00823
Cs4 0.00108 -0.00763 0.00137
Cs5 -0.00173 0.00399 0.00114
Cs6 -0.00412 -0.00766 -0.00313
Cs7 0.00005 -0.00004 -0.00011
Tl1 0.00016 0.00056 0.00052
Tl2 0.00127 0.00028 0.00055
Tl3 0.00006 0.00028 0.00000
Tl4 -0.00033 0.00046 0.00014
Tl5 -0.00003 -0.00033 0.00030
Tl6 0.00004 -0.00051 0.00034
Tl7 -0.00049 -0.00008 0.00120

N8 moved by 0.00066 0.00031 0.01498; energy -155623.805837
N1 0.00346 0.00398 -0.00136
N2 -0.02674 0.54775 0.78604
N3 -0.00287 0.01139 0.00747
N4 0.00309 -0.00894 -0.00537
N5 -0.00841 0.45442 0.72566
N6 0.00357 0.00478 -0.00127
N7 -0.00114 -0.00818 0.00337
N8 0.03058 -0.99747 -1.52310
N9 -0.00685 -0.00558 0.00550
K1 0.00029 0.00307 0.00781
K2 -0.00006 0.00002 0.00022
K3 0.00004 0.00001 0.00024
K4 -0.00012 -0.00007 0.00021
K5 -0.00020 -0.00021 -0.00042
K6 -0.00024 -0.00037 0.00009
Rb1 0.00018 -0.00005 -0.00020
Rb2 0.00007 0.00013 0.00011
Rb3 0.00005 0.00017 0.00027
Rb4 0.00009 -0.00009 0.00001
Rb5 0.00007 0.00000 -0.00013
Rb6 -0.00654 -0.00695 -0.00001
Rb7 -0.00036 0.00016 -0.00051
Cs1 -0.00453 0.00208 0.00338
Cs2 0.00417 -0.00010 -0.00484
Cs3 0.00638 -0.01032 -0.00022
Cs4 -0.00028 0.01001 -0.00311
Cs5 0.00460 -0.00647 0.00153
Cs6 0.00402 0.00812 0.00308
Cs7 -0.00004 -0.00004 0.00033
Tl1 -0.00061 -0.00062 -0.00083
Tl2 -0.00187 -0.00006 -0.00039
Tl3 -0.00051 -0.00034 -0.00018
Tl4 -0.00005 -0.00026 -0.00051
Tl5 0.00001 0.00008 0.00001
Tl6 -0.00019 0.00042 -0.00136
Tl7 0.00090 -0.00049 -0.00153

N8 moved by -0.00066 -0.00031 -0.01498; energy -155623.805749
N1 -0.00141 -0.00350 0.00097
N2 0.02226 -0.48432 -0.72811
N3 0.00120 -0.00556 -0.00213
N4 -0.00193 0.00263 -0.00029
N5 0.01092 -0.51494 -0.79230
N6 -0.00291 -0.00292 0.00109
N7 0.00053 0.00732 -0.00211
N8 -0.02747 0.99310 1.53234
N9 0.00600 0.00375 -0.00485
K1 -0.00024 -0.00262 -0.00783
K2 0.00008 -0.00014 -0.00011
K3 -0.00004 0.00012 -0.00033
K4 0.00014 0.00015 -0.00040
K5 -0.00015 -0.00033 0.00031
K6 0.00015 0.00011 -0.00014
Rb1 0.00020 0.00005 0.00005
Rb2 0.00005 0.00013 0.00024
Rb3 0.00006 0.00009 0.00006
Rb4 0.00004 -0.00006 0.00000
Rb5 0.00006 -0.00001 -0.00008
Rb6 0.00624 0.00639 0.00027
Rb7 -0.00021 -0.00010 -0.00021
Cs1 0.00398 -0.00182 -0.00392
Cs2 -0.00362 -0.00002 0.00515
Cs3 -0.00743 0.01192 0.00029
Cs4 0.00099 -0.00943 0.00261
Cs5 -0.00504 0.00655 -0.00205
Cs6 -0.00416 -0.00801 -0.00318
Cs7 0.00006 0.00000 -0.00013
Tl1 0.00045 0.00075 0.00081
Tl2 0.00182 0.00018 0.00053
Tl3 0.00016 0.00058 0.00008
Tl4 -0.00012 0.00049 0.00050
Tl5 -0.00001 -0.00029 0.00031
Tl6 0.00006 -0.00024 0.00087
Tl7 -0.00072 0.00006 0.00172

N9 moved by 0.01500 -0.00004 0.00013; energy -155623.816156
N1 0.00451 0.01057 -0.00637
N2 0.00292 0.00510 0.00426
N3 -0.00641 0.01107 0.00796
N4 0.00503 -0.01050 -0.00983
N5 0.00043 0.00133 -0.00015
N6 0.14985 0.32809 -0.14394
N7 -0.00464 -0.01247 0.00819
N8 0.00066 -0.00728 -0.00493
N9 -0.16501 -0.32752 0.14367
K1 -0.00008 -0.00018 -0.00057
K2 0.00012 -0.00006 -0.00021
K3 -0.00005 0.00012 -0.00029
K4 0.00015 0.00015 -0.00035
K5 -0.00015 -0.00021 -0.00039
K6 0.00000 0.00016 -0.00044
Rb1 0.00017 0.00003 -0.00047
Rb2 0.00007 0.00010 0.00021
Rb3 0.00006 0.00007 0.00011
Rb4 -0.00002 -0.00009 0.00009
Rb5 0.00006 0.00004 -0.00004
Rb6 -0.00270 -0.00146 -0.00399
Rb7 -0.00010 -0.00002 -0.00089
Cs1 0.01084 0.00497 0.00661
Cs2 0.00506 -0.01171 -0.00137
Cs3 0.00161 0.00287 -0.00189
Cs4 -0.00017 0.00506 -0.00153
Cs5 0.00246 -0.00349 -0.00062
Cs6 -0.00435 0.00558 0.00245
Cs7 0.00006 -0.00003 -0.00007
Tl1 -0.00071 0.00062 0.00122
Tl2 0.00070 -0.00061 0.00162
Tl3 0.00048 0.00040 -0.00008
Tl4 -0.00032 0.00036 0.00006
Tl5 -0.00007 -0.00022 0.00040
Tl6 -0.00010 -0.00027 0.00060
Tl7 -0.00038 -0.00056 0.00094

N9 moved by -0.01500 0.00004 -0.00013; energy -155623.816105
N1 -0.00248 -0.01020 0.00592
N2 -0.00333 -0.00356 -0.00394
N3 0.00485 -0.00551 -0.00287
N4 -0.00399 0.00438 0.00432
N5 -0.00016 -0.00135 -0.00241
N6 -0.15592 -0.31942 0.14076
N7 0.00409 0.01175 -0.00697
N8 0.00063 0.00460 0.00758
N9 0.17075 0.31901 -0.14034
K1 0.00013 0.00072 0.00074
K2 -0.00009 -0.00006 0.00033
K3 0.00004 0.00001 0.00021
K4 -0.00013 -0.00007 0.00016
K5 -0.00019 -0.00034 0.00029
K6 -0.00010 -0.00043 0.00038
Rb1 0.00021 -0.00003 0.00032
Rb2 0.00004 0.00016 0.00013
Rb3 0.00006 0.00018 0.00023
Rb4 0.00014 -0.00006 -0.00008
Rb5 0.00007 -0.00006 -0.00018
Rb6 0.00226 0.00078 0.00437
Rb7 -0.00047 0.00008 0.00020
Cs1 -0.01113 -0.00465 -0.00692
Cs2 -0.00445 0.01158 0.00169
Cs3 -0.00245 -0.00161 0.00207
Cs4 0.00079 -0.00443 0.00099
Cs5 -0.00312 0.00365 0.00018
Cs6 0.00432 -0.00565 -0.00259
Cs7 -0.00004 -0.00001 0.00027
Tl1 0.00054 -0.00050 -0.00127
Tl2 -0.00077 0.00073 -0.00152
Tl3 -0.00085 -0.00017 -0.00001
Tl4 0.00016 -0.00014 -0.00008
Tl5 0.00007 0.00000 -0.00009
Tl6 -0.00003 0.00049 -0.00113
Tl7 0.00058 0.00013 -0.00078

N9 moved by 0.00627 0.01363 0.00017; energy -155623.810061
N1 0.01897 0.03213 -0.01520
N2 0.00323 0.00746 0.00595
N3 -0.01136 0.02505 0.01811
N4 0.01016 -0.02472 -0.02243
N5 0.00045 0.00042 -0.00142
N6 0.38043 0.87510 -0.40990
N7 -0.01698 -0.03392 0.01538
N8 0.00052 -0.00908 -0.00551
N9 -0.38649 -0.89374 0.40736
K1 -0.00028 -0.00067 -0.00133
K2 0.00025 -0.00012 -0.00054
K3 -0.00007 0.00020 -0.00070
K4 0.00034 0.00028 -0.00073
K5 -0.00002 -0.00021 -0.00112
K6 0.00014 0.00040 -0.00073
Rb1 0.00015 0.00004 -0.00063
Rb2 0.00008 0.00012 0.00014
Rb3 0.00005 0.00002 0.00004
Rb4 -0.00010 -0.00011 0.00017
Rb5 0.00007 0.00008 0.00008
Rb6 -0.00932 -0.00211 -0.01549
Rb7 -0.00012 -0.00020 -0.00150
Cs1 0.01825 0.00550 0.01418
Cs2 0.00157 -0.01119 0.00119
Cs3 0.00593 0.00570 -0.00517
Cs4 0.00360 0.01454 -0.00266
Cs5 -0.00354 -0.00635 0.00339
Cs6 -0.01545 0.01630 0.00674
Cs7 0.00006 -0.00004 -0.00025
Tl1 -0.00146 0.00145 0.00304
Tl2 0.00136 -0.00165 0.00435
Tl3 0.00159 0.00067 0.00012
Tl4 -0.00059 0.00071 0.00017
Tl5 -0.00019 -0.00038 0.00088
Tl6 -0.00001 -0.00059 0.00170
Tl7 -0.00124 -0.00107 0.00231

N9 moved by -0.00627 -0.01363 -0.00017; energy -155623.810847
N1 -0.01660 -0.03115 0.01455
N2 -0.00353 -0.00574 -0.00549
N3 0.00969 -0.01925 -0.01292
N4 -0.00906 0.01841 0.01678
N5 -0.00017 -0.00039 -0.00108
N6 -0.34472 -0.79043 0.35952
N7 0.01607 0.03256 -0.01399
N8 0.00073 0.00615 0.00791
N9 0.35058 0.80934 -0.35673
K1 0.00033 0.00120 0.00149
K2 -0.00022 -0.00001 0.00065
K3 0.00006 -0.00006 0.00061
K4 -0.00031 -0.00021 0.00053
K5 -0.00032 -0.00032 0.00099
K6 -0.00023 -0.00066 0.00067
Rb1 0.00023 -0.00004 0.00048
Rb2 0.00004 0.00015 0.00020
Rb3 0.00006 0.00024 0.00029
Rb4 0.00022 -0.00004 -0.00016
Rb5 0.00006 -0.00009 -0.00028
Rb6 0.00862 0.00132 0.01552
Rb7 -0.00044 0.00025 0.00078
Cs1 -0.01827 -0.00537 -0.01429
Cs2 -0.00090 0.01091 -0.00089
Cs3 -0.00661 -0.00436 0.00521
Cs4 -0.00284 -0.01350 0.00212
Cs5 0.00279 0.00616 -0.00376
Cs6 0.01497 -0.01616 -0.00671
Cs7 -0.00004 0.00000 0.00045
Tl1 0.00126 -0.00127 -0.00303
Tl2 -0.00138 0.00172 -0.00415
Tl3 -0.00190 -0.00042 -0.00023
Tl4 0.00041 -0.00049 -0.00020
Tl5 0.00018 0.00017 -0.00056
Tl6 -0.00012 0.00077 -0.00219
Tl7 0.00138 0.00061 -0.00209

N9 moved by 0.00066 0.00031 0.01498; energy -155623.816108
N1 -0.00459 -0.01078 0.00367
N2 -0.00158 -0.00272 -0.00326
N3 0.00462 -0.00513 -0.00119
N4 -0.00328 0.00269 0.00269
N5 0.00086 -0.00162 -0.00249
N6 -0.13037 -0.32433 0.17708
N7 0.00624 0.00977 -0.00259
N8 0.00023 0.00360 0.00601
N9 0.12809 0.31938 -0.18795
K1 0.00009 0.00053 0.00061
K2 -0.00009 -0.00005 0.00027
K3 0.00007 0.00002 0.00016
K4 -0.00013 -0.00007 0.00012
K5 -0.00021 -0.00046 0.00022
K6 0.00002 -0.00028 0.00003
Rb1 0.00020 0.00002 0.00022
Rb2 0.00005 0.00014 0.00022
Rb3 0.00008 0.00017 0.00019
Rb4 0.00013 -0.00005 -0.00008
Rb5 0.00006 -0.00005 -0.00017
Rb6 0.00432 -0.00027 0.01059
Rb7 -0.00037 0.00023 0.00024
Cs1 -0.00169 0.00325 -0.00201
Cs2 -0.00372 0.00959 0.00174
Cs3 -0.00319 -0.00104 0.00276
Cs4 -0.00182 -0.00445 -0.00219
Cs5 0.00062 0.00597 0.00189
Cs6 0.00568 -0.00479 -0.00242
Cs7 -0.00002 -0.00001 0.00024
Tl1 0.00033 -0.00035 -0.00115
Tl2 -0.00056 0.00070 -0.00151
Tl3 -0.00087 -0.00002 -0.00017
Tl4 0.00010 0.00004 -0.00021
Tl5 -0.00005 -0.00011 -0.00002
Tl6 0.00017 0.00038 -0.00085
Tl7 0.00057 0.00013 -0.00073

N9 moved by -0.00066 -0.00031 -0.01498; energy -155623.816048
N1 0.00670 0.01129 -0.00413
N2 0.00129 0.00428 0.00358
N3 -0.00613 0.01074 0.00637
N4 0.00428 -0.00884 -0.00828
N5 -0.00058 0.00158 -0.00006
N6 0.13450 0.33418 -0.17132
N7 -0.00687 -0.01062 0.00379
N8 0.00107 -0.00632 -0.00341
N9 -0.13254 -0.32908 0.18287
K1 -0.00004 0.00001 -0.00045
K2 0.00011 -0.00007 -0.00014
K3 -0.00007 0.00011 -0.00024
K4 0.00015 0.00015 -0.00031
K5 -0.00013 -0.00008 -0.00033
K6 -0.00012 0.00001 -0.00010
Rb1 0.00018 -0.00002 -0.00037
Rb2 0.00007 0.00012 0.00012
Rb3 0.00004 0.00009 0.00014
Rb4 -0.00001 -0.00010 0.00009
Rb5 0.00007 0.00004 -0.00004
Rb6 -0.00495 -0.00032 -0.01065
Rb7 -0.00021 -0.00016 -0.00094
Cs1 0.00124 -0.00306 0.00156
Cs2 0.00436 -0.00963 -0.00149
Cs3 0.00234 0.00231 -0.00261
Cs4 0.00251 0.00500 0.00176
Cs5 -0.00121 -0.00575 -0.00226
Cs6 -0.00568 0.00471 0.00231
Cs7 0.00004 -0.00003 -0.00004
Tl1 -0.00050 0.00048 0.00111
Tl2 0.00050 -0.00059 0.00161
Tl3 0.00050 0.00026 0.00008
Tl4 -0.00026 0.00018 0.00020
Tl5 0.00005 -0.00011 0.00034
Tl6 -0.00030 -0.00018 0.00033
Tl7 -0.00037 -0.00056 0.00090

K1 moved by 0.01500 -0.00004 0.00013; energy -155623.817213
N1 0.00106 0.00029 -0.00023
N2 -0.00057 0.00069 0.00005
N3 -0.00081 0.00291 0.00265
N4 0.00056 -0.00319 -0.00283
N5 0.00147 -0.00005 -0.00135
N6 0.00037 0.00139 -0.00045
N7 -0.00037 -0.00047 0.00066
N8 0.00148 -0.00126 0.00151
N9 -0.00059 -0.00137 0.00047
K1 -0.02132 0.00172 -0.00111
K2 0.00102 -0.00110 0.00183
K3 -0.00025 0.00006 -0.00007
K4 0.00003 0.00007 -0.00021
K5 -0.00017 -0.00027 -0.00005
K6 -0.00020 -0.00012 -0.00006
Rb1 0.00019 0.00000 -0.00008
Rb2 0.00006 0.00013 0.00016
Rb3 0.00002 0.00014 0.00019
Rb4 0.00006 -0.00008 0.00001
Rb5 0.00007 0.00000 -0.00010
Rb6 0.00141 0.00205 0.00246
Rb7 -0.00028 0.00003 -0.00035
Cs1 -0.00027 0.00012 -0.00028
Cs2 0.00086 0.00003 -0.00080
Cs3 -0.00022 0.00002 -0.00075
Cs4 -0.00014 -0.00020 0.00034
Cs5 -0.00028 0.00010 -0.00028
Cs6 -0.00006 0.00003 -0.00002
Cs7 0.00011 -0.00014 0.00012
Tl1 0.00805 0.00015 0.00089
Tl2 0.00228 0.00272 -0.00062
Tl3 -0.00005 0.00088 0.00121
Tl4 -0.00058 -0.00021 -0.00019
Tl5 0.00216 -0.00059 -0.00203
Tl6 0.00025 -0.00005 -0.00087
Tl7 0.00467 -0.00444 0.00017

K1 moved by -0.01500 0.00004 -0.00013; energy -155623.817228
N1 0.00117 0.00045 -0.00034
N2 0.00027 0.00094 0.00034
N3 -0.00080 0.00291 0.00263
N4 0.00054 -0.00321 -0.00285
N5 -0.00120 0.00006 -0.00111
N6 0.00040 0.00081 0.00009
N7 -0.00040 -0.00064 0.00072
N8 -0.00019 -0.00155 0.00095
N9 -0.00037 -0.00079 0.00031
K1 0.02160 -0.00100 0.00131
K2 -0.00099 0.00099 -0.00173
K3 0.00024 0.00008 0.00000
K4 -0.00001 0.00000 0.00001
K5 -0.00017 -0.00027 -0.00005
K6 0.00011 -0.00013 0.00000
Rb1 0.00019 0.00000 -0.00007
Rb2 0.00006 0.00013 0.00018
Rb3 0.00009 0.00011 0.00014
Rb4 0.00006 -0.00007 -0.00001
Rb5 0.00006 -0.00001 -0.00011
Rb6 -0.00191 -0.00269 -0.00216
Rb7 -0.00029 0.00003 -0.00035
Cs1 -0.00024 0.00013 -0.00026
Cs2 -0.00027 -0.00016 0.00114
Cs3 -0.00059 0.00130 0.00088
Cs4 0.00084 0.00083 -0.00081
Cs5 -0.00029 0.00008 -0.00027
Cs6 -0.00009 0.00003 -0.00006
Cs7 -0.00010 0.00009 0.00007
Tl1 -0.00863 0.00000 -0.00089
Tl2 -0.00239 -0.00271 0.00080
Tl3 -0.00033 -0.00068 -0.00132
Tl4 0.00042 0.00044 0.00017
Tl5 -0.00209 0.00037 0.00229
Tl6 -0.00039 0.00024 0.00039
Tl7 -0.00431 0.00385 -0.00002

K1 moved by 0.00627 0.01363 0.00017; energy -155623.817275
N1 0.00120 0.00056 -0.00029
N2 -0.00029 -0.00062 -0.00110
N3 -0.00097 0.00312 0.00275
N4 0.00073 -0.00332 -0.00291
N5 0.00068 0.00063 -0.00253
N6 0.00072 0.00178 -0.00075
N7 -0.00040 -0.00078 0.00072
N8 0.00094 0.00103 0.00396
N9 -0.00095 -0.00196 0.00070
K1 -0.00766 -0.01387 -0.00118
K2 -0.00065 -0.00026 -0.00048
K3 0.00000 -0.00006 0.00090
K4 0.00008 0.00007 -0.00020
K5 -0.00017 -0.00028 -0.00005
K6 -0.00006 0.00243 0.00055
Rb1 0.00019 0.00000 -0.00007
Rb2 0.00005 0.00013 0.00016
Rb3 0.00003 0.00011 0.00012
Rb4 0.00006 -0.00007 -0.00001
Rb5 0.00007 -0.00001 -0.00011
Rb6 0.00271 0.00168 0.00303
Rb7 -0.00028 0.00003 -0.00034
Cs1 -0.00036 0.00014 -0.00024
Cs2 0.00052 -0.00026 -0.00017
Cs3 -0.00109 0.00188 0.00100
Cs4 -0.00022 0.00088 -0.00189
Cs5 -0.00020 0.00002 -0.00020
Cs6 0.00001 0.00015 0.00001
Cs7 0.00011 0.00006 -0.00005
Tl1 0.00268 -0.00048 0.00019
Tl2 0.00288 0.00338 -0.00029
Tl3 0.00080 0.00062 0.00063
Tl4 -0.00035 0.00037 0.00016
Tl5 0.00073 -0.00108 -0.00053
Tl6 -0.00019 0.00393 -0.00139
Tl7 -0.00134 0.00004 -0.00008

K1 moved by -0.00627 -0.01363 -0.00017; energy -155623.817247
N1 0.00103 0.00018 -0.00027
N2 0.00000 0.00224 0.00149
N3 -0.00064 0.00271 0.00252
N4 0.00036 -0.00308 -0.00278
N5 -0.00041 -0.00062 0.00008
N6 0.00005 0.00043 0.00039
N7 -0.00037 -0.00033 0.00066
N8 0.00035 -0.00383 -0.00149
N9 -0.00002 -0.00020 0.00008
K1 0.00788 0.01437 0.00129
K2 0.00068 0.00013 0.00060
K3 0.00000 0.00020 -0.00098
K4 -0.00006 0.00001 0.00001
K5 -0.00018 -0.00026 -0.00004
K6 -0.00002 -0.00273 -0.00064
Rb1 0.00019 0.00000 -0.00007
Rb2 0.00006 0.00013 0.00018
Rb3 0.00009 0.00015 0.00021
Rb4 0.00006 -0.00008 0.00002
Rb5 0.00006 0.00000 -0.00010
Rb6 -0.00318 -0.00234 -0.00270
Rb7 -0.00029 0.00002 -0.00035
Cs1 -0.00015 0.00011 -0.00030
Cs2 0.00007 0.00013 0.00049
Cs3 0.00025 -0.00055 -0.00086
Cs4 0.00093 -0.00024 0.00143
Cs5 -0.00037 0.00016 -0.00035
Cs6 -0.00016 -0.00010 -0.00009
Cs7 -0.00009 -0.00010 0.00025
Tl1 -0.00287 0.00062 -0.00021
Tl2 -0.00310 -0.00342 0.00050
Tl3 -0.00120 -0.00040 -0.00075
Tl4 0.00019 -0.00013 -0.00017
Tl5 -0.00073 0.00086 0.00085
Tl6 0.00006 -0.00356 0.00084
Tl7 0.00152 -0.00047 0.00026

K1 moved by 0.00066 0.00031 0.01498; energy -155623.817309
N1 0.00173 0.00140 -0.00072
N2 0.00015 -0.00372 -0.00511
N3 -0.00143 0.00409 0.00360
N4 0.00143 -0.00428 -0.00413
N5 0.00015 -0.00023 -0.00210
N6 0.00085 0.00267 -0.00113
N7 -0.00099 -0.00142 0.00082
N8 0.00034 0.00371 0.00913
N9 -0.00116 -0.00237 0.00099
K1 -0.00200 -0.00075 -0.01357
K2 0.00190 -0.00159 0.00204
K3 -0.00016 0.00101 0.00291
K4 -0.00004 0.00006 -0.00004
K5 -0.00017 -0.00027 -0.00008
K6 -0.00004 0.00077 -0.00008
Rb1 0.00019 -0.00001 -0.00008
Rb2 0.00005 0.00013 0.00017
Rb3 0.00005 0.00014 0.00014
Rb4 0.00006 -0.00008 -0.00001
Rb5 0.00007 0.00000 -0.00010
Rb6 0.00210 0.00167 0.00079
Rb7 -0.00028 0.00004 -0.00039
Cs1 -0.00056 0.00019 -0.00016
Cs2 -0.00099 -0.00033 0.00122
Cs3 -0.00123 0.00224 0.00021
Cs4 0.00092 -0.00233 0.00254
Cs5 0.00003 -0.00017 0.00004
Cs6 0.00013 0.00043 0.00008
Cs7 -0.00007 -0.00017 0.00026
Tl1 0.00059 0.00014 -0.00007
Tl2 -0.00047 -0.00032 -0.00003
Tl3 0.00034 0.00030 0.00133
Tl4 -0.00001 0.00013 0.00035
Tl5 -0.00091 -0.00007 0.00078
Tl6 0.00005 -0.00081 0.00027
Tl7 -0.00060 -0.00021 0.00011

K1 moved by -0.00066 -0.00031 -0.01498; energy -155623.817251
N1 0.00051 -0.00064 0.00015
N2 -0.00043 0.00528 0.00542
N3 -0.00019 0.00176 0.00169
N4 -0.00032 -0.00213 -0.00158
N5 0.00013 0.00033 -0.00004
N6 -0.00007 -0.00045 0.00076
N7 0.00021 0.00030 0.00056
N8 0.00094 -0.00644 -0.00647
N9 0.00019 0.00020 -0.00020
K1 0.00203 0.00117 0.01338
K2 -0.00190 0.00149 -0.00194
K3 0.00016 -0.00090 -0.00305
K4 0.00007 0.00002 -0.00016
K5 -0.00018 -0.00027 -0.00002
K6 -0.00005 -0.00103 0.00002
Rb1 0.00019 0.00000 -0.00007
Rb2 0.00006 0.00013 0.00018
Rb3 0.00006 0.00012 0.00019
Rb4 0.00006 -0.00007 0.00002
Rb5 0.00006 -0.00001 -0.00011
Rb6 -0.00260 -0.00232 -0.00053
Rb7 -0.00029 0.00002 -0.00031
Cs1 0.00005 0.00007 -0.00037
Cs2 0.00156 0.00020 -0.00089
Cs3 0.00041 -0.00090 -0.00010
Cs4 -0.00021 0.00293 -0.00298
Cs5 -0.00060 0.00034 -0.00058
Cs6 -0.00027 -0.00037 -0.00016
Cs7 0.00009 0.00013 -0.00007
Tl1 -0.00074 -0.00002 0.00005
Tl2 0.00042 0.00043 0.00017
Tl3 -0.00072 -0.00008 -0.00143
Tl4 -0.00017 0.00010 -0.00036
Tl5 0.00096 -0.00015 -0.00047
Tl6 -0.00018 0.00101 -0.00076
Tl7 0.00077 -0.00022 0.00007

K2 moved by 0.01500 -0.00004 0.00013; energy -155623.817248
N1 0.00104 0.00025 -0.00020
N2 -0.00015 0.00083 0.00022
N3 -0.00080 0.00286 0.00256
N4 0.00054 -0.00313 -0.00275
N5 0.00015 0.00001 -0.00121
N6 0.00025 0.00092 -0.00002
N7 -0.00030 -0.00043 0.00061
N8 0.00065 -0.00145 0.00117
N9 -0.00037 -0.00087 0.00028
K1 0.00102 -0.00095 0.00200
K2 -0.01759 -0.00614 0.00132
K3 0.00120 -0.00235 -0.00098
K4 0.00041 0.00124 0.00114
K5 -0.00017 -0.00027 -0.00006
K6 0.00166 -0.00271 -0.00201
Rb1 0.00019 0.00000 -0.00007
Rb2 0.00006 0.00014 0.00013
Rb3 -0.00024 -0.00004 0.00048
Rb4 0.00003 -0.00005 0.00008
Rb5 0.00006 -0.00002 -0.00009
Rb6 -0.00027 -0.00026 0.00016
Rb7 -0.00029 0.00002 -0.00035
Cs1 -0.00024 0.00013 -0.00026
Cs2 0.00029 -0.00002 0.00004
Cs3 -0.00038 0.00070 0.00014
Cs4 0.00034 0.00029 -0.00031
Cs5 -0.00029 0.00008 -0.00028
Cs6 -0.00008 0.00003 -0.00003
Cs7 0.00348 0.00095 -0.00062
Tl1 0.00069 0.00160 -0.00297
Tl2 0.00014 -0.00036 -0.00017
Tl3 -0.00021 0.00083 -0.00018
Tl4 0.00044 0.00171 -0.00053
Tl5 0.00449 0.00324 -0.00094
Tl6 0.00376 0.00385 0.00348
Tl7 0.00050 -0.00060 0.00022

K2 moved by -0.01500 0.00004 -0.00013; energy -155623.817251
N1 0.00120 0.00050 -0.00037
N2 -0.00015 0.00078 0.00015
N3 -0.00082 0.00298 0.00272
N4 0.00056 -0.00327 -0.00295
N5 0.00013 0.00001 -0.00126
N6 0.00052 0.00128 -0.00034
N7 -0.00047 -0.00069 0.00077
N8 0.00064 -0.00135 0.00131
N9 -0.00059 -0.00128 0.00049
K1 -0.00098 0.00148 -0.00182
K2 0.01777 0.00606 -0.00140
K3 -0.00121 0.00247 0.00088
K4 -0.00038 -0.00117 -0.00134
K5 -0.00018 -0.00027 -0.00003
K6 -0.00174 0.00248 0.00197
Rb1 0.00019 0.00000 -0.00008
Rb2 0.00005 0.00013 0.00022
Rb3 0.00035 0.00029 -0.00014
Rb4 0.00010 -0.00010 -0.00008
Rb5 0.00008 0.00001 -0.00012
Rb6 -0.00024 -0.00041 0.00012
Rb7 -0.00027 0.00003 -0.00035
Cs1 -0.00027 0.00013 -0.00028
Cs2 0.00030 -0.00011 0.00028
Cs3 -0.00044 0.00063 -0.00002
Cs4 0.00036 0.00034 -0.00015
Cs5 -0.00028 0.00009 -0.00027
Cs6 -0.00007 0.00003 -0.00005
Cs7 -0.00345 -0.00097 0.00079
Tl1 -0.00086 -0.00148 0.00298
Tl2 -0.00020 0.00047 0.00033
Tl3 -0.00014 -0.00056 0.00009
Tl4 -0.00064 -0.00152 0.00052
Tl5 -0.00473 -0.00361 0.00133
Tl6 -0.00381 -0.00354 -0.00387
Tl7 -0.00032 0.00014 -0.00003

K2 moved by 0.00627 0.01363 0.00017; energy -155623.817164
N1 0.00118 0.00038 -0.00027
N2 -0.00015 0.00077 0.00016
N3 -0.00087 0.00298 0.00264
N4 0.00059 -0.00324 -0.00286
N5 0.00013 0.00002 -0.00125
N6 0.00032 0.00106 -0.00011
N7 -0.00042 -0.00055 0.00069
N8 0.00065 -0.00137 0.00128
N9 -0.00043 -0.00105 0.00036
K1 -0.00049 0.00001 -0.00048
K2 -0.01298 -0.02566 0.00137
K3 -0.00134 0.00093 0.00054
K4 0.00126 0.00162 0.00188
K5 -0.00017 -0.00028 -0.00005
K6 -0.00183 0.00059 0.00109
Rb1 0.00019 0.00001 -0.00008
Rb2 0.00005 0.00013 0.00014
Rb3 -0.00019 0.00057 -0.00090
Rb4 0.00008 -0.00005 -0.00003
Rb5 0.00005 -0.00004 -0.00010
Rb6 -0.00028 -0.00024 0.00021
Rb7 -0.00029 0.00004 -0.00034
Cs1 -0.00025 0.00014 -0.00028
Cs2 0.00032 -0.00012 0.00005
Cs3 -0.00031 0.00081 0.00029
Cs4 0.00030 0.00023 -0.00028
Cs5 -0.00030 0.00007 -0.00027
Cs6 -0.00008 0.00005 -0.00005
Cs7 0.00227 0.00044 -0.00074
Tl1 0.00166 0.00211 -0.00432
Tl2 0.00014 -0.00063 -0.00024
Tl3 0.00027 0.00474 -0.00115
Tl4 0.00182 0.00985 -0.00010
Tl5 0.00484 0.00213 -0.00122
Tl6 0.00443 0.00422 0.00404
Tl7 -0.00016 -0.00064 0.00038

K2 moved by -0.00627 -0.01363 -0.00017; energy -155623.817170
N1 0.00105 0.00036 -0.00029
N2 -0.00015 0.00084 0.00022
N3 -0.00074 0.00285 0.00263
N4 0.00051 -0.00316 -0.00283
N5 0.00014 0.00000 -0.00122
N6 0.00045 0.00114 -0.00025
N7 -0.00035 -0.00055 0.00069
N8 0.00064 -0.00143 0.00120
N9 -0.00052 -0.00110 0.00042
K1 0.00053 0.00054 0.00063
K2 0.01302 0.02536 -0.00151
K3 0.00134 -0.00078 -0.00063
K4 -0.00125 -0.00156 -0.00211
K5 -0.00017 -0.00026 -0.00004
K6 0.00173 -0.00088 -0.00116
Rb1 0.00019 -0.00001 -0.00007
Rb2 0.00006 0.00014 0.00021
Rb3 0.00030 -0.00031 0.00123
Rb4 0.00004 -0.00010 0.00003
Rb5 0.00008 0.00003 -0.00011
Rb6 -0.00022 -0.00042 0.00007
Rb7 -0.00028 0.00002 -0.00035
Cs1 -0.00026 0.00011 -0.00025
Cs2 0.00027 -0.00001 0.00027
Cs3 -0.00051 0.00052 -0.00017
Cs4 0.00040 0.00040 -0.00018
Cs5 -0.00027 0.00011 -0.00028
Cs6 -0.00006 0.00000 -0.00004
Cs7 -0.00222 -0.00049 0.00093
Tl1 -0.00186 -0.00198 0.00439
Tl2 -0.00020 0.00072 0.00040
Tl3 -0.00067 -0.00473 0.00113
Tl4 -0.00193 -0.00922 0.00008
Tl5 -0.00501 -0.00240 0.00158
Tl6 -0.00441 -0.00391 -0.00440
Tl7 0.00035 0.00018 -0.00020

K2 moved by 0.00066 0.00031 0.01498; energy -155623.817276
N1 0.00134 0.00071 -0.00042
N2 -0.00013 0.00073 0.00007
N3 -0.00087 0.00312 0.00281
N4 0.00061 -0.00344 -0.00309
N5 0.00014 -0.00006 -0.00143
N6 0.00065 0.00163 -0.00052
N7 -0.00057 -0.00082 0.00083
N8 0.00064 -0.00122 0.00140
N9 -0.00075 -0.00161 0.00061
K1 0.00182 -0.00122 0.00208
K2 0.00060 0.00027 -0.01490
K3 -0.00077 0.00101 -0.00038
K4 0.00122 0.00179 0.00122
K5 -0.00018 -0.00028 -0.00004
K6 -0.00214 0.00186 0.00054
Rb1 0.00019 0.00000 -0.00007
Rb2 0.00002 0.00011 0.00002
Rb3 0.00023 -0.00109 0.00210
Rb4 0.00020 -0.00019 -0.00028
Rb5 0.00007 0.00000 -0.00014
Rb6 -0.00027 -0.00020 0.00025
Rb7 -0.00028 0.00004 -0.00035
Cs1 -0.00029 0.00014 -0.00029
Cs2 0.00033 0.00002 0.00039
Cs3 -0.00041 0.00079 0.00078
Cs4 0.00038 0.00022 -0.00003
Cs5 -0.00029 0.00009 -0.00026
Cs6 -0.00005 0.00001 0.00000
Cs7 -0.00062 -0.00054 0.00016
Tl1 -0.00316 -0.00430 0.00555
Tl2 0.00008 -0.00023 0.00037
Tl3 -0.00021 -0.00102 -0.00019
Tl4 -0.00045 0.00024 -0.00025
Tl5 -0.00126 -0.00063 -0.00029
Tl6 0.00381 0.00425 0.00296
Tl7 0.00036 -0.00016 0.00079

K2 moved by -0.00066 -0.00031 -0.01498; energy -155623.817266
N1 0.00089 0.00003 -0.00014
N2 -0.00016 0.00089 0.00031
N3 -0.00074 0.00272 0.00246
N4 0.00048 -0.00296 -0.00260
N5 0.00013 0.00008 -0.00104
N6 0.00012 0.00057 0.00016
N7 -0.00020 -0.00029 0.00055
N8 0.00065 -0.00158 0.00108
N9 -0.00022 -0.00055 0.00017
K1 -0.00175 0.00173 -0.00191
K2 -0.00056 -0.00032 0.01481
K3 0.00077 -0.00087 0.00030
K4 -0.00122 -0.00174 -0.00143
K5 -0.00016 -0.00026 -0.00005
K6 0.00204 -0.00212 -0.00062
Rb1 0.00018 0.00000 -0.00008
Rb2 0.00010 0.00015 0.00033
Rb3 -0.00012 0.00138 -0.00181
Rb4 -0.00007 0.00004 0.00028
Rb5 0.00006 -0.00001 -0.00007
Rb6 -0.00024 -0.00047 0.00003
Rb7 -0.00029 0.00001 -0.00035
Cs1 -0.00022 0.00012 -0.00025
Cs2 0.00026 -0.00014 -0.00007
Cs3 -0.00041 0.00055 -0.00064
Cs4 0.00033 0.00041 -0.00043
Cs5 -0.00028 0.00009 -0.00029
Cs6 -0.00010 0.00004 -0.00009
Cs7 0.00064 0.00050 0.00005
Tl1 0.00285 0.00429 -0.00537
Tl2 -0.00014 0.00034 -0.00021
Tl3 -0.00015 0.00127 0.00009
Tl4 0.00027 -0.00006 0.00025
Tl5 0.00130 0.00044 0.00060
Tl6 -0.00385 -0.00396 -0.00343
Tl7 -0.00018 -0.00030 -0.00060

K3 moved by 0.01500 -0.00004 0.00013; energy -155623.817202
N1 0.00114 0.00041 -0.00031
N2 -0.00015 0.00076 0.00015
N3 -0.00083 0.00302 0.00273
N4 0.00057 -0.00329 -0.00292
N5 0.00011 0.00002 -0.00122
N6 0.00042 0.00114 -0.00024
N7 -0.00042 -0.00061 0.00075
N8 0.00065 -0.00140 0.00128
N9 -0.00053 -0.00113 0.00046
K1 -0.00022 0.00039 -0.00006
K2 0.00122 -0.00206 -0.00073
K3 -0.02238 0.00313 -0.00094
K4 0.00431 -0.00006 -0.00010
K5 -0.00018 -0.00028 -0.00005
K6 -0.00032 -0.00021 -0.00012
Rb1 0.00019 0.00000 -0.00006
Rb2 -0.00001 0.00013 0.00015
Rb3 0.00019 -0.00054 -0.00055
Rb4 -0.00008 -0.00002 -0.00037
Rb5 0.00001 -0.00006 -0.00016
Rb6 -0.00035 -0.00024 0.00005
Rb7 -0.00029 0.00004 -0.00033
Cs1 -0.00026 0.00012 -0.00028
Cs2 0.00032 -0.00006 0.00011
Cs3 -0.00033 0.00072 0.00000
Cs4 0.00031 0.00029 -0.00015
Cs5 -0.00028 0.00009 -0.00026
Cs6 -0.00008 0.00004 -0.00007
Cs7 0.00054 0.00190 0.00021
Tl1 -0.00037 0.00065 -0.00053
Tl2 -0.00022 -0.00005 0.00039
Tl3 0.00467 0.00078 -0.00323
Tl4 0.00844 -0.00530 0.00323
Tl5 0.00546 0.00181 0.00374
Tl6 -0.00029 0.00011 -0.00093
Tl7 -0.00096 -0.00025 0.00033

K3 moved by -0.01500 0.00004 -0.00013; energy -155623.817227
N1 0.00109 0.00033 -0.00025
N2 -0.00015 0.00086 0.00024
N3 -0.00078 0.00281 0.00254
N4 0.00052 -0.00311 -0.00277
N5 0.00016 0.00000 -0.00125
N6 0.00034 0.00106 -0.00011
N7 -0.00035 -0.00050 0.00063
N8 0.00064 -0.00140 0.00120
N9 -0.00043 -0.00102 0.00031
K1 0.00026 0.00014 0.00020
K2 -0.00119 0.00196 0.00085
K3 0.02216 -0.00285 0.00048
K4 -0.00428 0.00015 -0.00014
K5 -0.00017 -0.00027 -0.00004
K6 0.00023 -0.00004 0.00005
Rb1 0.00019 0.00000 -0.00008
Rb2 0.00013 0.00013 0.00020
Rb3 -0.00008 0.00080 0.00087
Rb4 0.00020 -0.00014 0.00038
Rb5 0.00012 0.00005 -0.00005
Rb6 -0.00015 -0.00043 0.00022
Rb7 -0.00027 0.00002 -0.00036
Cs1 -0.00026 0.00013 -0.00026
Cs2 0.00027 -0.00007 0.00021
Cs3 -0.00048 0.00061 0.00012
Cs4 0.00040 0.00034 -0.00031
Cs5 -0.00029 0.00009 -0.00028
Cs6 -0.00007 0.00001 -0.00001
Cs7 -0.00052 -0.00196 -0.00002
Tl1 0.00019 -0.00053 0.00050
Tl2 0.00015 0.00015 -0.00023
Tl3 -0.00521 -0.00059 0.00331
Tl4 -0.00837 0.00533 -0.00313
Tl5 -0.00528 -0.00194 -0.00329
Tl6 0.00016 0.00010 0.00044
Tl7 0.00113 -0.00020 -0.00014

K3 moved by 0.00627 0.01363 0.00017; energy -155623.817291
N1 0.00097 0.00021 -0.00018
N2 -0.00014 0.00080 0.00020
N3 -0.00075 0.00283 0.00256
N4 0.00051 -0.00309 -0.00273
N5 0.00014 0.00003 -0.00120
N6 0.00033 0.00102 -0.00013
N7 -0.00026 -0.00039 0.00062
N8 0.00063 -0.00144 0.00122
N9 -0.00045 -0.00100 0.00038
K1 -0.00010 0.00018 0.00092
K2 -0.00169 0.00095 0.00064
K3 -0.00666 -0.01036 0.00034
K4 0.00191 -0.00028 -0.00022
K5 -0.00016 -0.00025 -0.00006
K6 -0.00019 0.00124 -0.00181
Rb1 0.00018 0.00000 -0.00008
Rb2 0.00004 0.00013 0.00023
Rb3 -0.00063 0.00074 0.00111
Rb4 0.00002 0.00001 -0.00092
Rb5 -0.00002 -0.00007 -0.00021
Rb6 -0.00025 -0.00030 0.00006
Rb7 -0.00029 0.00000 -0.00034
Cs1 -0.00025 0.00012 -0.00027
Cs2 0.00029 -0.00008 0.00008
Cs3 -0.00041 0.00072 0.00004
Cs4 0.00034 0.00032 -0.00023
Cs5 -0.00028 0.00010 -0.00027
Cs6 -0.00007 0.00005 -0.00006
Cs7 0.00212 0.00429 0.00018
Tl1 -0.00019 0.00037 -0.00010
Tl2 -0.00010 0.00031 0.00008
Tl3 0.00283 0.00096 -0.00194
Tl4 -0.00158 0.00074 -0.00099
Tl5 0.00482 0.00132 0.00351
Tl6 -0.00016 -0.00016 -0.00068
Tl7 -0.00050 -0.00003 0.00025

K3 moved by -0.00627 -0.01363 -0.00017; energy -155623.817289
N1 0.00127 0.00054 -0.00038
N2 -0.00015 0.00081 0.00017
N3 -0.00086 0.00300 0.00272
N4 0.00059 -0.00331 -0.00296
N5 0.00013 -0.00001 -0.00127
N6 0.00044 0.00118 -0.00023
N7 -0.00051 -0.00072 0.00076
N8 0.00066 -0.00136 0.00127
N9 -0.00051 -0.00116 0.00040
K1 0.00014 0.00034 -0.00077
K2 0.00171 -0.00109 -0.00052
K3 0.00660 0.01044 -0.00056
K4 -0.00188 0.00036 0.00002
K5 -0.00018 -0.00029 -0.00003
K6 0.00010 -0.00151 0.00177
Rb1 0.00020 0.00000 -0.00007
Rb2 0.00008 0.00014 0.00012
Rb3 0.00075 -0.00048 -0.00079
Rb4 0.00010 -0.00017 0.00093
Rb5 0.00015 0.00006 0.00000
Rb6 -0.00025 -0.00036 0.00021
Rb7 -0.00028 0.00005 -0.00036
Cs1 -0.00026 0.00013 -0.00027
Cs2 0.00030 -0.00005 0.00024
Cs3 -0.00041 0.00061 0.00008
Cs4 0.00036 0.00030 -0.00023
Cs5 -0.00029 0.00008 -0.00027
Cs6 -0.00008 0.00000 -0.00003
Cs7 -0.00212 -0.00433 0.00001
Tl1 0.00001 -0.00026 0.00008
Tl2 0.00005 -0.00021 0.00008
Tl3 -0.00323 -0.00071 0.00190
Tl4 0.00138 -0.00047 0.00097
Tl5 -0.00468 -0.00151 -0.00310
Tl6 0.00004 0.00037 0.00018
Tl7 0.00067 -0.00041 -0.00006

K3 moved by 0.00066 0.00031 0.01498; energy -155623.817259
N1 0.00134 0.00073 -0.00052
N2 -0.00017 0.00067 -0.00001
N3 -0.00087 0.00305 0.00274
N4 0.00062 -0.00336 -0.00307
N5 0.00015 -0.00013 -0.00154
N6 0.00062 0.00172 -0.00060
N7 -0.00060 -0.00087 0.00082
N8 0.00065 -0.00112 0.00152
N9 -0.00073 -0.00168 0.00061
K1 -0.00005 0.00131 0.00308
K2 -0.00090 0.00096 -0.00028
K3 -0.00154 0.00085 -0.01160
K4 0.00005 -0.00011 0.00003
K5 -0.00018 -0.00027 -0.00004
K6 -0.00007 -0.00217 0.00144
Rb1 0.00021 -0.00001 -0.00009
Rb2 0.00004 0.00019 0.00004
Rb3 -0.00072 0.00150 0.00091
Rb4 -0.00013 -0.00085 0.00241
Rb5 -0.00001 -0.00009 -0.00034
Rb6 -0.00021 -0.00034 0.00028
Rb7 -0.00029 0.00003 -0.00033
Cs1 -0.00028 0.00015 -0.00028
Cs2 0.00027 -0.00005 0.00037
Cs3 -0.00048 0.00067 0.00025
Cs4 0.00032 0.00018 -0.00002
Cs5 -0.00026 0.00009 -0.00023
Cs6 -0.00005 0.00003 0.00002
Cs7 0.00032 0.00009 -0.00052
Tl1 -0.00015 0.00031 -0.00027
Tl2 0.00035 -0.00009 0.00041
Tl3 -0.00364 -0.00031 0.00152
Tl4 0.00330 -0.00223 0.00098
Tl5 0.00357 0.00149 0.00260
Tl6 -0.00022 -0.00019 -0.00044
Tl7 -0.00025 -0.00013 0.00015

K3 moved by -0.00066 -0.00031 -0.01498; energy -155623.817330
N1 0.00089 0.00001 -0.00004
N2 -0.00013 0.00094 0.00039
N3 -0.00074 0.00278 0.00254
N4 0.00048 -0.00304 -0.00262
N5 0.00012 0.00015 -0.00093
N6 0.00015 0.00048 0.00024
N7 -0.00017 -0.00024 0.00056
N8 0.00064 -0.00168 0.00096
N9 -0.00023 -0.00047 0.00016
K1 0.00009 -0.00075 -0.00287
K2 0.00093 -0.00109 0.00039
K3 0.00152 -0.00072 0.01148
K4 -0.00004 0.00019 -0.00021
K5 -0.00016 -0.00027 -0.00006
K6 -0.00002 0.00188 -0.00149
Rb1 0.00017 0.00001 -0.00006
Rb2 0.00007 0.00007 0.00030
Rb3 0.00084 -0.00126 -0.00058
Rb4 0.00026 0.00072 -0.00245
Rb5 0.00014 0.00008 0.00013
Rb6 -0.00030 -0.00033 0.00000
Rb7 -0.00028 0.00003 -0.00036
Cs1 -0.00023 0.00011 -0.00026
Cs2 0.00032 -0.00008 -0.00005
Cs3 -0.00033 0.00066 -0.00013
Cs4 0.00038 0.00045 -0.00045
Cs5 -0.00031 0.00008 -0.00031
Cs6 -0.00009 0.00003 -0.00010
Cs7 -0.00030 -0.00014 0.00072
Tl1 -0.00003 -0.00019 0.00025
Tl2 -0.00041 0.00019 -0.00026
Tl3 0.00321 0.00053 -0.00158
Tl4 -0.00347 0.00246 -0.00102
Tl5 -0.00349 -0.00167 -0.00227
Tl6 0.00010 0.00039 -0.00005
Tl7 0.00042 -0.00031 0.00004

K4 moved by 0.01500 -0.00004 0.00013; energy -155623.817301
N1 0.00095 0.00012 -0.00014
N2 -0.00016 0.00086 0.00030
N3 -0.00068 0.00272 0.00245
N4 0.00042 -0.00298 -0.00267
N5 0.00017 0.00002 -0.00113
N6 0.00027 0.00082 0.00000
N7 -0.00023 -0.00031 0.00054
N8 0.00065 -0.00149 0.00112
N9 -0.00034 -0.00079 0.00024
K1 0.00004 0.00033 0.00002
K2 0.00041 0.00114 0.00124
K3 0.00429 0.00017 -0.00017
K4 -0.00922 -0.00128 0.00107
K5 -0.00017 -0.00026 -0.00004
K6 -0.00001 -0.00013 -0.00012
Rb1 0.00017 -0.00002 -0.00014
Rb2 0.00011 0.00016 0.00011
Rb3 0.00061 0.00173 0.00065
Rb4 0.00131 -0.00024 0.00084
Rb5 0.00016 -0.00026 -0.00058
Rb6 -0.00024 -0.00037 0.00009
Rb7 -0.00028 0.00001 -0.00035
Cs1 -0.00023 0.00012 -0.00025
Cs2 0.00027 -0.00007 0.00007
Cs3 -0.00032 0.00061 0.00001
Cs4 0.00033 0.00035 -0.00031
Cs5 -0.00030 0.00010 -0.00028
Cs6 -0.00007 0.00003 -0.00008
Cs7 0.00031 -0.00154 0.00005
Tl1 0.00019 -0.00008 0.00015
Tl2 0.00005 0.00002 0.00022
Tl3 0.00022 -0.00017 0.00114
Tl4 0.00012 0.00139 -0.00170
Tl5 0.00046 -0.00057 -0.00216
Tl6 0.00023 0.00001 0.00002
Tl7 0.00051 -0.00016 -0.00020

K4 moved by -0.01500 0.00004 -0.00013; energy -155623.817324
N1 0.00128 0.00062 -0.00042
N2 -0.00014 0.00075 0.00008
N3 -0.00093 0.00311 0.00282
N4 0.00068 -0.00342 -0.00302
N5 0.00010 0.00000 -0.00133
N6 0.00049 0.00137 -0.00035
N7 -0.00054 -0.00079 0.00084
N8 0.00064 -0.00131 0.00137
N9 -0.00062 -0.00136 0.00054
K1 0.00000 0.00020 0.00013
K2 -0.00039 -0.00126 -0.00112
K3 -0.00430 -0.00005 0.00013
K4 0.00926 0.00138 -0.00136
K5 -0.00017 -0.00028 -0.00005
K6 -0.00008 -0.00012 0.00006
Rb1 0.00021 0.00002 -0.00001
Rb2 0.00000 0.00010 0.00024
Rb3 -0.00049 -0.00148 -0.00033
Rb4 -0.00119 0.00010 -0.00086
Rb5 -0.00003 0.00025 0.00037
Rb6 -0.00027 -0.00030 0.00019
Rb7 -0.00029 0.00004 -0.00035
Cs1 -0.00029 0.00013 -0.00028
Cs2 0.00032 -0.00006 0.00024
Cs3 -0.00050 0.00072 0.00012
Cs4 0.00037 0.00028 -0.00015
Cs5 -0.00027 0.00008 -0.00027
Cs6 -0.00007 0.00002 -0.00001
Cs7 -0.00030 0.00150 0.00015
Tl1 -0.00038 0.00020 -0.00017
Tl2 -0.00010 0.00008 -0.00007
Tl3 -0.00059 0.00041 -0.00122
Tl4 -0.00028 -0.00117 0.00172
Tl5 -0.00046 0.00036 0.00251
Tl6 -0.00037 0.00019 -0.00051
Tl7 -0.00031 -0.00029 0.00038

K4 moved by 0.00627 0.01363 0.00017; energy -155623.817299
N1 0.00087 0.00002 -0.00008
N2 -0.00015 0.00087 0.00030
N3 -0.00071 0.00269 0.00246
N4 0.00044 -0.00294 -0.00263
N5 0.00016 0.00005 -0.00111
N6 0.00024 0.00076 0.00003
N7 -0.00014 -0.00022 0.00052
N8 0.00065 -0.00151 0.00109
N9 -0.00032 -0.00076 0.00022
K1 0.00006 0.00031 0.00007
K2 0.00128 0.00153 0.00211
K3 0.00169 -0.00016 -0.00023
K4 -0.00505 -0.00909 0.00015
K5 -0.00015 -0.00025 -0.00005
K6 0.00003 -0.00013 -0.00018
Rb1 0.00015 -0.00002 -0.00015
Rb2 0.00010 0.00030 -0.00010
Rb3 0.00191 0.00314 0.00072
Rb4 0.00039 -0.00009 0.00015
Rb5 -0.00015 0.00017 0.00044
Rb6 -0.00028 -0.00034 0.00010
Rb7 -0.00028 0.00000 -0.00033
Cs1 -0.00024 0.00013 -0.00026
Cs2 0.00028 -0.00005 -0.00003
Cs3 -0.00033 0.00068 -0.00003
Cs4 0.00037 0.00038 -0.00034
Cs5 -0.00029 0.00010 -0.00029
Cs6 -0.00007 0.00003 -0.00006
Cs7 -0.00123 0.00139 -0.00013
Tl1 0.00006 -0.00001 0.00016
Tl2 -0.00005 0.00027 0.00024
Tl3 -0.00030 0.00015 -0.00035
Tl4 0.00099 0.00258 -0.00327
Tl5 -0.00020 -0.00025 0.00083
Tl6 0.00014 0.00008 -0.00021
Tl7 0.00014 0.00019 0.00023

K4 moved by -0.00627 -0.01363 -0.00017; energy -155623.817308
N1 0.00136 0.00072 -0.00048
N2 -0.00014 0.00074 0.00007
N3 -0.00090 0.00315 0.00282
N4 0.00066 -0.00346 -0.00307
N5 0.00011 -0.00003 -0.00136
N6 0.00053 0.00144 -0.00038
N7 -0.00063 -0.00090 0.00086
N8 0.00063 -0.00129 0.00139
N9 -0.00064 -0.00140 0.00056
K1 -0.00002 0.00022 0.00008
K2 -0.00124 -0.00164 -0.00196
K3 -0.00171 0.00030 0.00014
K4 0.00513 0.00925 -0.00045
K5 -0.00019 -0.00029 -0.00005
K6 -0.00012 -0.00013 0.00012
Rb1 0.00023 0.00002 0.00001
Rb2 0.00002 -0.00004 0.00044
Rb3 -0.00181 -0.00289 -0.00042
Rb4 -0.00026 -0.00006 -0.00014
Rb5 0.00029 -0.00017 -0.00066
Rb6 -0.00022 -0.00032 0.00017
Rb7 -0.00029 0.00005 -0.00036
Cs1 -0.00027 0.00012 -0.00028
Cs2 0.00030 -0.00008 0.00035
Cs3 -0.00049 0.00064 0.00015
Cs4 0.00034 0.00024 -0.00012
Cs5 -0.00028 0.00008 -0.00026
Cs6 -0.00007 0.00002 -0.00002
Cs7 0.00125 -0.00145 0.00034
Tl1 -0.00025 0.00012 -0.00018
Tl2 0.00000 -0.00017 -0.00009
Tl3 -0.00006 0.00010 0.00025
Tl4 -0.00122 -0.00242 0.00339
Tl5 0.00020 0.00001 -0.00054
Tl6 -0.00027 0.00013 -0.00029
Tl7 0.00005 -0.00063 -0.00004

K4 moved by 0.00066 0.00031 0.01498; energy -155623.817224
N1 0.00125 0.00069 -0.00041
N2 -0.00017 0.00067 -0.00002
N3 -0.00088 0.00305 0.00279
N4 0.00061 -0.00337 -0.00308
N5 0.00015 -0.00011 -0.00151
N6 0.00064 0.00171 -0.00056
N7 -0.00052 -0.00082 0.00075
N8 0.00065 -0.00110 0.00153
N9 -0.00073 -0.00164 0.00062
K1 -0.00009 0.00020 0.00015
K2 0.00130 0.00164 0.00139
K3 0.00020 -0.00007 0.00006
K4 0.00096 -0.00030 -0.01516
K5 -0.00019 -0.00028 0.00000
K6 -0.00016 -0.00015 -0.00003
Rb1 0.00011 -0.00005 -0.00019
Rb2 -0.00001 -0.00014 0.00097
Rb3 0.00060 0.00065 0.00015
Rb4 0.00066 -0.00030 0.00070
Rb5 -0.00040 0.00077 0.00084
Rb6 -0.00026 -0.00026 0.00020
Rb7 -0.00026 0.00002 -0.00036
Cs1 -0.00030 0.00014 -0.00028
Cs2 0.00030 -0.00003 0.00038
Cs3 -0.00059 0.00071 0.00028
Cs4 0.00029 0.00017 -0.00004
Cs5 -0.00027 0.00009 -0.00025
Cs6 -0.00005 0.00003 -0.00003
Cs7 0.00000 -0.00026 0.00005
Tl1 -0.00031 0.00013 -0.00006
Tl2 0.00034 0.00005 -0.00016
Tl3 0.00132 -0.00083 0.00277
Tl4 -0.00185 -0.00275 0.00277
Tl5 -0.00232 0.00157 0.00605
Tl6 -0.00020 0.00012 -0.00022
Tl7 0.00019 0.00008 -0.00007

K4 moved by -0.00066 -0.00031 -0.01498; energy -155623.817317
N1 0.00098 0.00005 -0.00015
N2 -0.00012 0.00095 0.00040
N3 -0.00074 0.00278 0.00249
N4 0.00049 -0.00303 -0.00261
N5 0.00012 0.00013 -0.00096
N6 0.00013 0.00049 0.00020
N7 -0.00025 -0.00028 0.00062
N8 0.00064 -0.00169 0.00095
N9 -0.00023 -0.00052 0.00016
K1 0.00013 0.00033 0.00001
K2 -0.00125 -0.00174 -0.00126
K3 -0.00021 0.00021 -0.00016
K4 -0.00085 0.00041 0.01457
K5 -0.00015 -0.00026 -0.00009
K6 0.00007 -0.00011 -0.00003
Rb1 0.00027 0.00005 0.00004
Rb2 0.00012 0.00042 -0.00065
Rb3 -0.00049 -0.00039 0.00019
Rb4 -0.00054 0.00016 -0.00070
Rb5 0.00054 -0.00080 -0.00107
Rb6 -0.00024 -0.00041 0.00008
Rb7 -0.00031 0.00003 -0.00034
Cs1 -0.00021 0.00011 -0.00026
Cs2 0.00028 -0.00009 -0.00007
Cs3 -0.00023 0.00062 -0.00015
Cs4 0.00041 0.00046 -0.00042
Cs5 -0.00030 0.00009 -0.00030
Cs6 -0.00010 0.00002 -0.00005
Cs7 0.00002 0.00022 0.00015
Tl1 0.00012 -0.00001 0.00005
Tl2 -0.00039 0.00004 0.00031
Tl3 -0.00162 0.00101 -0.00271
Tl4 0.00163 0.00291 -0.00272
Tl5 0.00219 -0.00171 -0.00551
Tl6 0.00007 0.00008 -0.00026
Tl7 0.00000 -0.00052 0.00026

K5 moved by 0.01500 -0.00004 0.00013; energy -155623.817338
N1 0.00127 0.00047 -0.00032
N2 -0.00012 0.00077 0.00022
N3 -0.00071 0.00284 0.00256
N4 0.00039 -0.00319 -0.00282
N5 0.00013 0.00008 -0.00121
N6 0.00035 0.00095 -0.00013
N7 -0.00052 -0.00063 0.00075
N8 0.00065 -0.00145 0.00121
N9 -0.00046 -0.00093 0.00035
K1 0.00002 0.00027 0.00008
K2 0.00002 -0.00007 0.00005
K3 -0.00001 0.00008 -0.00005
K4 0.00001 0.00006 -0.00012
K5 -0.00394 -0.00031 -0.00104
K6 -0.00005 -0.00014 -0.00003
Rb1 0.00099 -0.00080 -0.00018
Rb2 0.00212 -0.00011 0.00089
Rb3 -0.00004 0.00014 0.00023
Rb4 0.00004 -0.00004 -0.00011
Rb5 -0.00004 0.00010 0.00014
Rb6 -0.00025 -0.00034 0.00014
Rb7 0.00035 0.00105 -0.00008
Cs1 0.00037 0.00017 -0.00045
Cs2 0.00028 -0.00005 0.00019
Cs3 -0.00041 0.00067 0.00006
Cs4 0.00037 0.00031 -0.00019
Cs5 -0.00047 0.00000 -0.00027
Cs6 -0.00002 -0.00001 0.00004
Cs7 0.00002 -0.00004 0.00007
Tl1 -0.00009 0.00006 -0.00001
Tl2 -0.00005 0.00005 0.00008
Tl3 -0.00019 0.00014 -0.00003
Tl4 -0.00009 0.00013 0.00000
Tl5 0.00002 -0.00012 0.00017
Tl6 -0.00007 0.00011 -0.00025
Tl7 0.00010 -0.00023 0.00009

K5 moved by -0.01500 0.00004 -0.00013; energy -155623.817368
N1 0.00096 0.00027 -0.00024
N2 -0.00018 0.00084 0.00016
N3 -0.00090 0.00300 0.00272
N4 0.00071 -0.00321 -0.00288
N5 0.00014 -0.00006 -0.00126
N6 0.00042 0.00126 -0.00023
N7 -0.00025 -0.00048 0.00064
N8 0.00064 -0.00134 0.00127
N9 -0.00050 -0.00123 0.00043
K1 0.00002 0.00026 0.00008
K2 0.00001 -0.00006 0.00007
K3 0.00000 0.00006 -0.00003
K4 0.00001 0.00001 -0.00008
K5 0.00360 -0.00022 0.00092
K6 -0.00004 -0.00012 -0.00003
Rb1 -0.00062 0.00082 0.00004
Rb2 -0.00201 0.00036 -0.00051
Rb3 0.00015 0.00012 0.00010
Rb4 0.00009 -0.00011 0.00011
Rb5 0.00017 -0.00011 -0.00036
Rb6 -0.00026 -0.00033 0.00014
Rb7 -0.00093 -0.00102 -0.00062
Cs1 -0.00088 0.00008 -0.00010
Cs2 0.00031 -0.00008 0.00013
Cs3 -0.00041 0.00066 0.00006
Cs4 0.00033 0.00032 -0.00027
Cs5 -0.00010 0.00017 -0.00027
Cs6 -0.00012 0.00006 -0.00012
Cs7 0.00000 0.00000 0.00012
Tl1 -0.00010 0.00006 -0.00001
Tl2 0.00000 0.00005 0.00008
Tl3 -0.00017 0.00010 -0.00006
Tl4 -0.00008 0.00011 0.00000
Tl5 -0.00002 -0.00010 0.00015
Tl6 -0.00007 0.00010 -0.00025
Tl7 0.00008 -0.00022 0.00010

K5 moved by 0.00627 0.01363 0.00017; energy -155623.817345
N1 0.00107 0.00024 -0.00023
N2 -0.00014 0.00072 0.00020
N3 -0.00073 0.00284 0.00250
N4 0.00037 -0.00311 -0.00280
N5 0.00014 0.00002 -0.00128
N6 0.00035 0.00086 -0.00006
N7 -0.00039 -0.00038 0.00061
N8 0.00065 -0.00142 0.00128
N9 -0.00042 -0.00100 0.00020
K1 0.00002 0.00026 0.00008
K2 0.00002 -0.00008 0.00004
K3 -0.00001 0.00009 -0.00004
K4 0.00002 0.00007 -0.00012
K5 -0.00179 -0.00507 -0.00098
K6 -0.00005 -0.00013 -0.00002
Rb1 -0.00024 0.00121 -0.00016
Rb2 0.00071 -0.00004 0.00018
Rb3 0.00004 0.00011 0.00012
Rb4 0.00008 0.00013 -0.00066
Rb5 0.00012 0.00072 0.00129
Rb6 -0.00025 -0.00031 0.00014
Rb7 0.00094 0.00236 -0.00032
Cs1 0.00000 0.00027 -0.00036
Cs2 0.00034 -0.00009 0.00016
Cs3 -0.00041 0.00066 0.00007
Cs4 0.00032 0.00030 -0.00020
Cs5 -0.00041 0.00048 0.00076
Cs6 -0.00003 0.00021 -0.00053
Cs7 0.00001 -0.00003 0.00008
Tl1 -0.00010 0.00006 -0.00003
Tl2 -0.00001 0.00004 0.00005
Tl3 -0.00021 0.00012 -0.00003
Tl4 -0.00004 0.00014 0.00002
Tl5 0.00000 -0.00015 0.00016
Tl6 -0.00007 0.00012 -0.00024
Tl7 0.00011 -0.00023 0.00010

K5 moved by -0.00627 -0.01363 -0.00017; energy -155623.817342
N1 0.00116 0.00050 -0.00034
N2 -0.00015 0.00089 0.00018
N3 -0.00089 0.00300 0.00278
N4 0.00073 -0.00330 -0.00290
N5 0.00013 0.00000 -0.00119
N6 0.00042 0.00134 -0.00030
N7 -0.00038 -0.00074 0.00077
N8 0.00064 -0.00138 0.00120
N9 -0.00055 -0.00117 0.00058
K1 0.00003 0.00027 0.00007
K2 0.00001 -0.00004 0.00007
K3 0.00000 0.00004 -0.00004
K4 0.00000 0.00001 -0.00008
K5 0.00147 0.00453 0.00089
K6 -0.00004 -0.00013 -0.00004
Rb1 0.00063 -0.00123 0.00002
Rb2 -0.00061 0.00030 0.00017
Rb3 0.00008 0.00015 0.00021
Rb4 0.00005 -0.00028 0.00067
Rb5 0.00001 -0.00072 -0.00148
Rb6 -0.00025 -0.00035 0.00014
Rb7 -0.00153 -0.00229 -0.00040
Cs1 -0.00051 -0.00001 -0.00018
Cs2 0.00025 -0.00004 0.00016
Cs3 -0.00041 0.00067 0.00005
Cs4 0.00039 0.00033 -0.00026
Cs5 -0.00016 -0.00030 -0.00131
Cs6 -0.00012 -0.00016 0.00044
Cs7 0.00001 -0.00001 0.00012
Tl1 -0.00008 0.00006 0.00001
Tl2 -0.00004 0.00007 0.00010
Tl3 -0.00015 0.00012 -0.00006
Tl4 -0.00013 0.00009 -0.00003
Tl5 0.00000 -0.00007 0.00016
Tl6 -0.00006 0.00009 -0.00025
Tl7 0.00008 -0.00021 0.00008

K5 moved by 0.00066 0.00031 0.01498; energy -155623.817320
N1 0.00166 0.00128 -0.00080
N2 -0.00012 0.00091 0.00048
N3 -0.00119 0.00390 0.00346
N4 0.00083 -0.00447 -0.00372
N5 0.00012 0.00030 -0.00092
N6 0.00078 0.00209 -0.00029
N7 -0.00086 -0.00150 0.00133
N8 0.00064 -0.00176 0.00088
N9 -0.00083 -0.00208 0.00070
K1 0.00002 0.00026 0.00005
K2 0.00000 -0.00006 0.00006
K3 -0.00001 0.00005 -0.00004
K4 0.00002 0.00004 -0.00006
K5 -0.00126 -0.00089 -0.00737
K6 -0.00004 -0.00013 -0.00004
Rb1 0.00008 -0.00002 0.00006
Rb2 0.00084 -0.00020 0.00099
Rb3 0.00011 0.00004 -0.00001
Rb4 -0.00008 -0.00076 0.00151
Rb5 0.00032 0.00141 0.00134
Rb6 -0.00021 -0.00031 0.00011
Rb7 0.00010 0.00008 -0.00017
Cs1 -0.00044 0.00020 -0.00009
Cs2 0.00030 -0.00005 0.00010
Cs3 -0.00045 0.00071 0.00002
Cs4 0.00039 0.00023 -0.00020
Cs5 -0.00033 0.00109 0.00124
Cs6 0.00001 -0.00043 0.00127
Cs7 0.00000 -0.00003 0.00005
Tl1 -0.00008 0.00009 0.00001
Tl2 -0.00007 0.00004 0.00011
Tl3 -0.00014 0.00011 -0.00005
Tl4 -0.00011 0.00010 -0.00001
Tl5 -0.00002 -0.00009 0.00015
Tl6 -0.00006 0.00008 -0.00024
Tl7 0.00008 -0.00023 0.00009

K5 moved by -0.00066 -0.00031 -0.01498; energy -155623.817333
N1 0.00058 -0.00053 0.00023
N2 -0.00017 0.00071 -0.00010
N3 -0.00043 0.00194 0.00183
N4 0.00028 -0.00195 -0.00198
N5 0.00015 -0.00028 -0.00155
N6 0.00000 0.00013 -0.00008
N7 0.00008 0.00038 0.00006
N8 0.00065 -0.00104 0.00160
N9 -0.00014 -0.00009 0.00010
K1 0.00002 0.00027 0.00011
K2 0.00003 -0.00006 0.00006
K3 0.00000 0.00008 -0.00005
K4 0.00000 0.00004 -0.00014
K5 0.00091 0.00035 0.00727
K6 -0.00005 -0.00013 -0.00003
Rb1 0.00030 0.00002 -0.00021
Rb2 -0.00071 0.00045 -0.00065
Rb3 0.00001 0.00021 0.00034
Rb4 0.00020 0.00059 -0.00147
Rb5 -0.00018 -0.00139 -0.00153
Rb6 -0.00029 -0.00035 0.00016
Rb7 -0.00067 -0.00003 -0.00052
Cs1 -0.00007 0.00005 -0.00046
Cs2 0.00028 -0.00007 0.00021
Cs3 -0.00037 0.00062 0.00010
Cs4 0.00031 0.00040 -0.00025
Cs5 -0.00025 -0.00093 -0.00180
Cs6 -0.00015 0.00050 -0.00138
Cs7 0.00002 -0.00002 0.00015
Tl1 -0.00011 0.00003 -0.00003
Tl2 0.00001 0.00007 0.00004
Tl3 -0.00022 0.00012 -0.00003
Tl4 -0.00006 0.00014 0.00000
Tl5 0.00002 -0.00013 0.00017
Tl6 -0.00008 0.00012 -0.00025
Tl7 0.00010 -0.00021 0.00009

K6 moved by 0.01500 -0.00004 0.00013; energy -155623.817245
N1 0.00120 0.00038 -0.00030
N2 -0.00018 0.00094 0.00026
N3 -0.00081 0.00293 0.00264
N4 0.00055 -0.00320 -0.00284
N5 0.00005 0.00006 -0.00107
N6 0.00043 0.00090 -0.00017
N7 -0.00045 -0.00059 0.00073
N8 0.00067 -0.00159 0.00105
N9 -0.00044 -0.00091 0.00045
K1 -0.00014 0.00031 0.00009
K2 0.00171 -0.00278 -0.00207
K3 -0.00028 0.00001 -0.00003
K4 0.00004 0.00011 -0.00022
K5 -0.00017 -0.00027 -0.00004
K6 -0.01637 0.00068 0.00329
Rb1 0.00019 0.00000 -0.00008
Rb2 0.00006 0.00013 0.00016
Rb3 0.00006 0.00016 0.00023
Rb4 0.00006 -0.00008 0.00001
Rb5 0.00007 0.00000 -0.00011
Rb6 -0.00027 0.00085 -0.00194
Rb7 -0.00029 0.00003 -0.00035
Cs1 -0.00025 0.00013 -0.00026
Cs2 0.00031 -0.00010 0.00001
Cs3 0.00048 0.00043 0.00131
Cs4 0.00023 0.00039 -0.00009
Cs5 -0.00029 0.00009 -0.00028
Cs6 -0.00009 0.00002 -0.00004
Cs7 0.00085 0.00052 0.00218
Tl1 0.00015 -0.00038 -0.00048
Tl2 0.00307 -0.00206 -0.00242
Tl3 0.00069 -0.00153 0.00075
Tl4 0.00361 0.00194 -0.00280
Tl5 -0.00025 0.00022 0.00007
Tl6 0.00325 -0.00019 0.00077
Tl7 0.00255 0.00249 0.00156

K6 moved by -0.01500 0.00004 -0.00013; energy -155623.817274
N1 0.00103 0.00036 -0.00026
N2 -0.00011 0.00068 0.00011
N3 -0.00080 0.00291 0.00263
N4 0.00055 -0.00320 -0.00285
N5 0.00023 -0.00004 -0.00139
N6 0.00034 0.00130 -0.00019
N7 -0.00032 -0.00053 0.00065
N8 0.00062 -0.00121 0.00143
N9 -0.00053 -0.00125 0.00032
K1 0.00018 0.00022 0.00007
K2 -0.00169 0.00263 0.00216
K3 0.00027 0.00012 -0.00004
K4 -0.00002 -0.00003 0.00002
K5 -0.00017 -0.00027 -0.00006
K6 0.01633 -0.00115 -0.00335
Rb1 0.00019 0.00000 -0.00007
Rb2 0.00005 0.00013 0.00018
Rb3 0.00006 0.00010 0.00010
Rb4 0.00007 -0.00007 -0.00001
Rb5 0.00007 -0.00001 -0.00010
Rb6 -0.00022 -0.00151 0.00221
Rb7 -0.00028 0.00003 -0.00035
Cs1 -0.00027 0.00012 -0.00028
Cs2 0.00028 -0.00003 0.00030
Cs3 -0.00130 0.00089 -0.00117
Cs4 0.00047 0.00024 -0.00038
Cs5 -0.00028 0.00009 -0.00027
Cs6 -0.00006 0.00003 -0.00004
Cs7 -0.00082 -0.00057 -0.00200
Tl1 -0.00034 0.00049 0.00046
Tl2 -0.00321 0.00224 0.00266
Tl3 -0.00110 0.00183 -0.00085
Tl4 -0.00366 -0.00164 0.00268
Tl5 0.00026 -0.00045 0.00025
Tl6 -0.00355 0.00039 -0.00125
Tl7 -0.00227 -0.00284 -0.00135

K6 moved by 0.00627 0.01363 0.00017; energy -155623.817280
N1 0.00116 0.00031 -0.00031
N2 -0.00015 0.00091 0.00032
N3 -0.00080 0.00289 0.00263
N4 0.00051 -0.00320 -0.00285
N5 0.00002 0.00004 -0.00098
N6 0.00017 0.00066 0.00016
N7 -0.00040 -0.00052 0.00073
N8 0.00067 -0.00161 0.00095
N9 -0.00019 -0.00061 0.00026
K1 -0.00004 0.00288 0.00085
K2 -0.00166 0.00063 0.00106
K3 -0.00018 0.00146 -0.00191
K4 0.00002 0.00007 -0.00017
K5 -0.00018 -0.00027 -0.00004
K6 -0.00614 -0.00984 0.00116
Rb1 0.00019 -0.00001 -0.00007
Rb2 0.00006 0.00013 0.00017
Rb3 0.00006 0.00017 0.00025
Rb4 0.00006 -0.00010 0.00003
Rb5 0.00007 0.00001 -0.00010
Rb6 0.00087 0.00081 -0.00317
Rb7 -0.00028 0.00003 -0.00036
Cs1 -0.00021 0.00013 -0.00026
Cs2 0.00028 -0.00007 0.00002
Cs3 -0.00033 0.00032 0.00011
Cs4 0.00039 0.00043 0.00031
Cs5 -0.00030 0.00008 -0.00028
Cs6 -0.00009 0.00000 -0.00007
Cs7 0.00097 -0.00027 0.00176
Tl1 -0.00042 0.00130 -0.00023
Tl2 -0.00057 -0.00002 0.00010
Tl3 -0.00146 0.00032 -0.00003
Tl4 0.00302 0.00065 -0.00204
Tl5 -0.00004 0.00067 0.00036
Tl6 0.00144 -0.00062 0.00011
Tl7 0.00349 0.00224 0.00153

K6 moved by -0.00627 -0.01363 -0.00017; energy -155623.817313
N1 0.00108 0.00043 -0.00025
N2 -0.00014 0.00070 0.00006
N3 -0.00081 0.00294 0.00264
N4 0.00058 -0.00321 -0.00284
N5 0.00025 -0.00002 -0.00149
N6 0.00060 0.00154 -0.00052
N7 -0.00036 -0.00059 0.00065
N8 0.00062 -0.00119 0.00154
N9 -0.00077 -0.00155 0.00051
K1 0.00008 -0.00231 -0.00068
K2 0.00169 -0.00074 -0.00094
K3 0.00017 -0.00132 0.00180
K4 0.00000 0.00001 -0.00003
K5 -0.00017 -0.00027 -0.00005
K6 0.00586 0.00951 -0.00124
Rb1 0.00019 0.00000 -0.00007
Rb2 0.00005 0.00013 0.00017
Rb3 0.00005 0.00009 0.00008
Rb4 0.00006 -0.00006 -0.00002
Rb5 0.00006 -0.00002 -0.00011
Rb6 -0.00137 -0.00147 0.00348
Rb7 -0.00029 0.00002 -0.00034
Cs1 -0.00030 0.00013 -0.00028
Cs2 0.00031 -0.00006 0.00029
Cs3 -0.00049 0.00101 0.00001
Cs4 0.00031 0.00020 -0.00077
Cs5 -0.00027 0.00010 -0.00027
Cs6 -0.00006 0.00005 -0.00002
Cs7 -0.00095 0.00024 -0.00156
Tl1 0.00025 -0.00124 0.00023
Tl2 0.00053 0.00012 0.00004
Tl3 0.00111 -0.00008 -0.00004
Tl4 -0.00313 -0.00040 0.00197
Tl5 0.00003 -0.00094 -0.00005
Tl6 -0.00161 0.00083 -0.00061
Tl7 -0.00316 -0.00261 -0.00130

K6 moved by 0.00066 0.00031 0.01498; energy -155623.817285
N1 0.00108 0.00031 -0.00015
N2 -0.00020 0.00091 0.00019
N3 -0.00075 0.00299 0.00276
N4 0.00057 -0.00332 -0.00298
N5 0.00028 0.00003 -0.00140
N6 0.00093 0.00179 -0.00089
N7 -0.00033 -0.00047 0.00056
N8 0.00070 -0.00139 0.00134
N9 -0.00089 -0.00165 0.00049
K1 -0.00001 0.00099 0.00003
K2 -0.00195 0.00200 0.00064
K3 -0.00012 -0.00183 0.00142
K4 -0.00008 -0.00008 -0.00009
K5 -0.00017 -0.00026 -0.00005
K6 0.00269 -0.00041 -0.01469
Rb1 0.00019 -0.00001 -0.00007
Rb2 0.00006 0.00013 0.00018
Rb3 0.00003 0.00015 0.00020
Rb4 0.00006 -0.00009 -0.00001
Rb5 0.00007 0.00001 -0.00011
Rb6 -0.00233 -0.00303 0.00310
Rb7 -0.00028 0.00002 -0.00036
Cs1 -0.00036 0.00013 -0.00029
Cs2 0.00028 -0.00006 0.00017
Cs3 0.00098 0.00041 0.00149
Cs4 0.00067 0.00088 0.00119
Cs5 -0.00028 0.00011 -0.00028
Cs6 -0.00005 0.00005 -0.00003
Cs7 0.00203 0.00073 0.00264
Tl1 -0.00034 -0.00011 0.00046
Tl2 -0.00219 0.00170 0.00119
Tl3 -0.00006 -0.00036 0.00091
Tl4 -0.00185 -0.00081 0.00089
Tl5 0.00005 -0.00015 0.00072
Tl6 0.00053 0.00006 -0.00028
Tl7 0.00105 0.00064 0.00110

K6 moved by -0.00066 -0.00031 -0.01498; energy -155623.817261
N1 0.00115 0.00043 -0.00042
N2 -0.00010 0.00070 0.00018
N3 -0.00086 0.00285 0.00251
N4 0.00053 -0.00308 -0.00272
N5 -0.00001 -0.00002 -0.00107
N6 -0.00015 0.00044 0.00051
N7 -0.00044 -0.00064 0.00082
N8 0.00059 -0.00141 0.00115
N9 -0.00008 -0.00052 0.00030
K1 0.00006 -0.00046 0.00012
K2 0.00198 -0.00213 -0.00051
K3 0.00011 0.00199 -0.00152
K4 0.00010 0.00016 -0.00010
K5 -0.00017 -0.00028 -0.00004
K6 -0.00277 0.00012 0.01462
Rb1 0.00019 0.00001 -0.00008
Rb2 0.00005 0.00013 0.00017
Rb3 0.00009 0.00011 0.00012
Rb4 0.00007 -0.00006 0.00001
Rb5 0.00006 -0.00002 -0.00010
Rb6 0.00180 0.00232 -0.00281
Rb7 -0.00029 0.00003 -0.00034
Cs1 -0.00016 0.00013 -0.00024
Cs2 0.00031 -0.00007 0.00015
Cs3 -0.00178 0.00092 -0.00135
Cs4 0.00004 -0.00024 -0.00162
Cs5 -0.00029 0.00006 -0.00026
Cs6 -0.00009 0.00001 -0.00006
Cs7 -0.00205 -0.00079 -0.00247
Tl1 0.00015 0.00022 -0.00048
Tl2 0.00207 -0.00157 -0.00102
Tl3 -0.00030 0.00060 -0.00098
Tl4 0.00173 0.00106 -0.00092
Tl5 -0.00004 -0.00007 -0.00040
Tl6 -0.00064 0.00014 -0.00021
Tl7 -0.00086 -0.00108 -0.00094

Rb1 moved by 0.01500 -0.00004 0.00013; energy -155623.817341
N1 0.00104 0.00023 -0.00031
N2 -0.00017 0.00079 0.00019
N3 -0.00075 0.00290 0.00281
N4 0.00061 -0.00327 -0.00307
N5 0.00013 0.00001 -0.00123
N6 0.00040 0.00113 -0.00017
N7 -0.00032 -0.00040 0.00063
N8 0.00064 -0.00141 0.00124
N9 -0.00051 -0.00111 0.00040
K1 0.00002 0.00026 0.00008
K2 0.00002 -0.00006 0.00006
K3 -0.00001 0.00006 -0.00002
K4 -0.00001 0.00000 -0.00018
K5 0.00064 -0.00113 -0.00018
K6 -0.00004 -0.00013 -0.00003
Rb1 -0.00577 0.00018 0.00026
Rb2 0.00006 0.00100 0.00019
Rb3 0.00013 0.00012 0.00019
Rb4 0.00002 -0.00028 -0.00033
Rb5 0.00191 0.00004 -0.00013
Rb6 -0.00025 -0.00033 0.00014
Rb7 0.00310 0.00011 -0.00033
Cs1 -0.00026 0.00015 -0.00010
Cs2 0.00030 -0.00007 0.00019
Cs3 -0.00041 0.00066 0.00005
Cs4 0.00033 0.00032 -0.00027
Cs5 -0.00034 0.00005 -0.00013
Cs6 -0.00014 0.00007 -0.00008
Cs7 -0.00002 -0.00001 0.00011
Tl1 -0.00010 0.00006 0.00000
Tl2 -0.00001 0.00005 0.00007
Tl3 -0.00020 0.00010 -0.00004
Tl4 -0.00007 0.00013 0.00000
Tl5 0.00000 -0.00012 0.00016
Tl6 -0.00008 0.00010 -0.00025
Tl7 0.00010 -0.00021 0.00009

Rb1 moved by -0.01500 0.00004 -0.00013; energy -155623.817333
N1 0.00120 0.00051 -0.00025
N2 -0.00012 0.00082 0.00019
N3 -0.00086 0.00293 0.00248
N4 0.00049 -0.00314 -0.00263
N5 0.00014 0.00001 -0.00124
N6 0.00037 0.00107 -0.00019
N7 -0.00045 -0.00071 0.00075
N8 0.00065 -0.00139 0.00125
N9 -0.00045 -0.00104 0.00037
K1 0.00002 0.00027 0.00008
K2 0.00001 -0.00006 0.00005
K3 0.00000 0.00007 -0.00006
K4 0.00003 0.00008 -0.00002
K5 -0.00097 0.00057 0.00008
K6 -0.00005 -0.00013 -0.00003
Rb1 0.00613 -0.00019 -0.00040
Rb2 0.00006 -0.00073 0.00015
Rb3 -0.00001 0.00014 0.00014
Rb4 0.00011 0.00013 0.00033
Rb5 -0.00178 -0.00005 -0.00005
Rb6 -0.00025 -0.00034 0.00014
Rb7 -0.00366 -0.00003 -0.00040
Cs1 -0.00025 0.00011 -0.00043
Cs2 0.00028 -0.00006 0.00013
Cs3 -0.00041 0.00067 0.00007
Cs4 0.00038 0.00031 -0.00019
Cs5 -0.00023 0.00013 -0.00041
Cs6 0.00000 -0.00002 -0.00001
Cs7 0.00004 -0.00004 0.00008
Tl1 -0.00009 0.00006 -0.00002
Tl2 -0.00004 0.00005 0.00008
Tl3 -0.00016 0.00013 -0.00004
Tl4 -0.00011 0.00010 -0.00001
Tl5 0.00000 -0.00010 0.00016
Tl6 -0.00005 0.00010 -0.00025
Tl7 0.00009 -0.00023 0.00009

Rb1 moved by 0.00627 0.01363 0.00017; energy -155623.817347
N1 0.00106 0.00027 -0.00027
N2 -0.00017 0.00083 0.00020
N3 -0.00074 0.00279 0.00262
N4 0.00052 -0.00315 -0.00286
N5 0.00014 0.00004 -0.00118
N6 0.00039 0.00114 -0.00020
N7 -0.00032 -0.00052 0.00058
N8 0.00063 -0.00143 0.00119
N9 -0.00047 -0.00107 0.00042
K1 0.00002 0.00027 0.00007
K2 0.00001 -0.00005 0.00006
K3 0.00000 0.00006 -0.00005
K4 -0.00002 0.00001 -0.00017
K5 -0.00057 0.00094 -0.00012
K6 -0.00005 -0.00013 -0.00004
Rb1 -0.00215 -0.00447 0.00092
Rb2 0.00086 0.00272 -0.00057
Rb3 0.00010 0.00019 0.00009
Rb4 -0.00015 0.00022 0.00063
Rb5 0.00081 -0.00007 -0.00026
Rb6 -0.00025 -0.00034 0.00014
Rb7 0.00119 0.00011 -0.00087
Cs1 -0.00022 0.00035 0.00034
Cs2 0.00027 -0.00005 0.00018
Cs3 -0.00041 0.00067 0.00004
Cs4 0.00036 0.00033 -0.00025
Cs5 -0.00031 0.00016 -0.00065
Cs6 -0.00014 0.00006 -0.00012
Cs7 -0.00001 -0.00002 0.00012
Tl1 -0.00009 0.00006 0.00000
Tl2 -0.00003 0.00006 0.00008
Tl3 -0.00018 0.00012 -0.00004
Tl4 -0.00009 0.00011 -0.00002
Tl5 0.00000 -0.00010 0.00017
Tl6 -0.00006 0.00009 -0.00025
Tl7 0.00009 -0.00021 0.00008

Rb1 moved by -0.00627 -0.01363 -0.00017; energy -155623.817340
N1 0.00118 0.00047 -0.00030
N2 -0.00012 0.00078 0.00018
N3 -0.00087 0.00304 0.00266
N4 0.00058 -0.00325 -0.00283
N5 0.00014 -0.00003 -0.00129
N6 0.00038 0.00106 -0.00016
N7 -0.00045 -0.00059 0.00080
N8 0.00066 -0.00137 0.00129
N9 -0.00049 -0.00109 0.00036
K1 0.00002 0.00026 0.00008
K2 0.00001 -0.00007 0.00006
K3 0.00000 0.00007 -0.00004
K4 0.00004 0.00007 -0.00003
K5 0.00022 -0.00146 0.00002
K6 -0.00004 -0.00013 -0.00002
Rb1 0.00252 0.00447 -0.00109
Rb2 -0.00073 -0.00248 0.00095
Rb3 0.00002 0.00007 0.00024
Rb4 0.00027 -0.00037 -0.00063
Rb5 -0.00068 0.00006 0.00005
Rb6 -0.00025 -0.00033 0.00014
Rb7 -0.00174 -0.00006 0.00017
Cs1 -0.00029 -0.00009 -0.00088
Cs2 0.00032 -0.00007 0.00014
Cs3 -0.00042 0.00066 0.00008
Cs4 0.00035 0.00029 -0.00021
Cs5 -0.00026 0.00001 0.00011
Cs6 0.00000 0.00000 0.00003
Cs7 0.00003 -0.00002 0.00007
Tl1 -0.00010 0.00006 -0.00002
Tl2 -0.00002 0.00005 0.00007
Tl3 -0.00018 0.00012 -0.00004
Tl4 -0.00008 0.00012 0.00001
Tl5 0.00000 -0.00012 0.00016
Tl6 -0.00007 0.00011 -0.00025
Tl7 0.00010 -0.00023 0.00010

Rb1 moved by 0.00066 0.00031 0.01498; energy -155623.817338
N1 0.00156 0.00086 -0.00025
N2 -0.00013 0.00091 0.00031
N3 -0.00118 0.00388 0.00356
N4 0.00104 -0.00427 -0.00377
N5 0.00012 0.00003 -0.00117
N6 0.00064 0.00152 -0.00034
N7 -0.00078 -0.00114 0.00072
N8 0.00067 -0.00151 0.00112
N9 -0.00088 -0.00151 0.00071
K1 0.00002 0.00027 0.00007
K2 0.00001 -0.00007 0.00006
K3 0.00001 0.00006 -0.00006
K4 -0.00006 -0.00002 -0.00022
K5 -0.00026 -0.00032 0.00008
K6 -0.00005 -0.00013 -0.00003
Rb1 0.00030 0.00089 -0.00403
Rb2 0.00011 -0.00060 0.00045
Rb3 0.00006 0.00002 0.00059
Rb4 -0.00029 0.00078 0.00077
Rb5 0.00013 -0.00017 0.00071
Rb6 -0.00023 -0.00033 0.00013
Rb7 -0.00021 -0.00055 0.00008
Cs1 -0.00010 0.00073 0.00026
Cs2 0.00031 -0.00006 0.00010
Cs3 -0.00044 0.00067 0.00003
Cs4 0.00035 0.00027 -0.00023
Cs5 -0.00029 -0.00028 0.00049
Cs6 -0.00011 -0.00003 -0.00027
Cs7 0.00000 0.00000 0.00009
Tl1 -0.00007 0.00007 -0.00001
Tl2 -0.00003 0.00005 0.00009
Tl3 -0.00016 0.00012 -0.00005
Tl4 -0.00009 0.00010 0.00002
Tl5 -0.00003 -0.00009 0.00016
Tl6 -0.00007 0.00010 -0.00026
Tl7 0.00011 -0.00022 0.00006

Rb1 moved by -0.00066 -0.00031 -0.01498; energy -155623.817367
N1 0.00068 -0.00010 -0.00033
N2 -0.00017 0.00071 0.00007
N3 -0.00043 0.00196 0.00171
N4 0.00006 -0.00214 -0.00192
N5 0.00015 -0.00002 -0.00130
N6 0.00013 0.00068 -0.00002
N7 0.00000 0.00001 0.00068
N8 0.00062 -0.00129 0.00137
N9 -0.00008 -0.00064 0.00007
K1 0.00002 0.00027 0.00009
K2 0.00001 -0.00006 0.00006
K3 -0.00001 0.00007 -0.00003
K4 0.00008 0.00010 0.00002
K5 -0.00008 -0.00022 -0.00018
K6 -0.00004 -0.00013 -0.00004
Rb1 0.00009 -0.00089 0.00387
Rb2 0.00000 0.00087 -0.00011
Rb3 0.00006 0.00023 -0.00025
Rb4 0.00041 -0.00092 -0.00076
Rb5 0.00001 0.00016 -0.00091
Rb6 -0.00027 -0.00034 0.00015
Rb7 -0.00037 0.00061 -0.00077
Cs1 -0.00041 -0.00049 -0.00081
Cs2 0.00028 -0.00007 0.00022
Cs3 -0.00038 0.00066 0.00009
Cs4 0.00035 0.00036 -0.00023
Cs5 -0.00029 0.00047 -0.00105
Cs6 -0.00003 0.00008 0.00018
Cs7 0.00002 -0.00004 0.00010
Tl1 -0.00011 0.00005 -0.00001
Tl2 -0.00003 0.00006 0.00006
Tl3 -0.00020 0.00012 -0.00004
Tl4 -0.00008 0.00013 -0.00003
Tl5 0.00003 -0.00013 0.00016
Tl6 -0.00006 0.00010 -0.00024
Tl7 0.00007 -0.00022 0.00013

Rb2 moved by 0.01500 -0.00004 0.00013; energy -155623.817328
N1 0.00109 0.00033 -0.00025
N2 -0.00015 0.00080 0.00019
N3 -0.00077 0.00286 0.00263
N4 0.00051 -0.00315 -0.00282
N5 0.00014 0.00000 -0.00124
N6 0.00037 0.00108 -0.00017
N7 -0.00034 -0.00052 0.00065
N8 0.00064 -0.00140 0.00125
N9 -0.00047 -0.00107 0.00038
K1 0.00002 0.00026 0.00007
K2 0.00002 -0.00007 0.00002
K3 -0.00007 0.00008 -0.00006
K4 0.00006 0.00006 -0.00016
K5 0.00189 -0.00049 0.00063
K6 -0.00004 -0.00013 -0.00003
Rb1 0.00018 0.00085 -0.00003
Rb2 -0.00596 0.00087 -0.00017
Rb3 -0.00005 0.00043 0.00067
Rb4 0.00392 -0.00009 0.00006
Rb5 0.00047 -0.00132 -0.00022
Rb6 -0.00025 -0.00033 0.00013
Rb7 -0.00040 -0.00038 -0.00102
Cs1 -0.00019 0.00015 -0.00027
Cs2 0.00030 -0.00006 0.00015
Cs3 -0.00041 0.00066 0.00007
Cs4 0.00034 0.00032 -0.00023
Cs5 -0.00034 0.00009 -0.00031
Cs6 -0.00009 0.00005 -0.00004
Cs7 -0.00007 0.00001 0.00013
Tl1 -0.00009 0.00007 -0.00001
Tl2 -0.00002 0.00004 0.00008
Tl3 -0.00018 0.00011 -0.00005
Tl4 -0.00008 0.00012 -0.00001
Tl5 0.00000 -0.00011 0.00013
Tl6 -0.00006 0.00011 -0.00025
Tl7 0.00009 -0.00022 0.00009

Rb2 moved by -0.01500 0.00004 -0.00013; energy -155623.817345
N1 0.00115 0.00041 -0.00031
N2 -0.00014 0.00081 0.00019
N3 -0.00084 0.00297 0.00265
N4 0.00059 -0.00325 -0.00287
N5 0.00013 0.00001 -0.00123
N6 0.00039 0.00112 -0.00019
N7 -0.00042 -0.00059 0.00073
N8 0.00065 -0.00140 0.00123
N9 -0.00050 -0.00109 0.00040
K1 0.00002 0.00027 0.00008
K2 0.00001 -0.00006 0.00010
K3 0.00007 0.00006 -0.00003
K4 -0.00004 0.00002 -0.00004
K5 -0.00224 -0.00003 -0.00076
K6 -0.00005 -0.00013 -0.00003
Rb1 0.00019 -0.00087 -0.00011
Rb2 0.00610 -0.00060 0.00051
Rb3 0.00016 -0.00018 -0.00035
Rb4 -0.00380 -0.00008 -0.00001
Rb5 -0.00035 0.00133 0.00001
Rb6 -0.00025 -0.00034 0.00014
Rb7 -0.00017 0.00044 0.00032
Cs1 -0.00032 0.00010 -0.00027
Cs2 0.00029 -0.00006 0.00017
Cs3 -0.00041 0.00067 0.00006
Cs4 0.00036 0.00031 -0.00023
Cs5 -0.00023 0.00009 -0.00024
Cs6 -0.00005 0.00001 -0.00004
Cs7 0.00009 -0.00006 0.00007
Tl1 -0.00009 0.00005 -0.00001
Tl2 -0.00004 0.00006 0.00008
Tl3 -0.00018 0.00013 -0.00004
Tl4 -0.00009 0.00011 0.00000
Tl5 0.00000 -0.00011 0.00019
Tl6 -0.00007 0.00010 -0.00025
Tl7 0.00010 -0.00022 0.00009

Rb2 moved by 0.00627 0.01363 0.00017; energy -155623.817327
N1 0.00109 0.00031 -0.00025
N2 -0.00014 0.00080 0.00018
N3 -0.00077 0.00287 0.00260
N4 0.00053 -0.00318 -0.00281
N5 0.00014 0.00000 -0.00123
N6 0.00039 0.00111 -0.00018
N7 -0.00035 -0.00049 0.00064
N8 0.00064 -0.00139 0.00125
N9 -0.00050 -0.00107 0.00040
K1 0.00002 0.00027 0.00008
K2 0.00002 -0.00007 0.00002
K3 -0.00003 0.00007 0.00000
K4 0.00006 0.00021 -0.00037
K5 0.00049 -0.00044 -0.00004
K6 -0.00004 -0.00013 -0.00003
Rb1 0.00099 0.00260 -0.00082
Rb2 -0.00181 -0.00503 -0.00047
Rb3 0.00027 0.00080 0.00162
Rb4 0.00164 -0.00036 -0.00047
Rb5 -0.00089 0.00180 -0.00038
Rb6 -0.00025 -0.00034 0.00014
Rb7 -0.00072 0.00041 0.00069
Cs1 -0.00022 0.00016 -0.00025
Cs2 0.00029 -0.00006 0.00016
Cs3 -0.00042 0.00066 0.00007
Cs4 0.00035 0.00031 -0.00023
Cs5 -0.00032 0.00007 -0.00033
Cs6 -0.00009 0.00003 -0.00002
Cs7 0.00000 -0.00005 0.00007
Tl1 -0.00009 0.00008 -0.00002
Tl2 -0.00004 0.00003 0.00009
Tl3 -0.00015 0.00012 -0.00005
Tl4 -0.00008 0.00012 -0.00001
Tl5 -0.00002 -0.00009 0.00015
Tl6 -0.00007 0.00009 -0.00025
Tl7 0.00010 -0.00022 0.00006

Rb2 moved by -0.00627 -0.01363 -0.00017; energy -155623.817354
N1 0.00114 0.00044 -0.00031
N2 -0.00015 0.00081 0.00019
N3 -0.00084 0.00296 0.00268
N4 0.00057 -0.00322 -0.00288
N5 0.00014 0.00001 -0.00124
N6 0.00038 0.00109 -0.00018
N7 -0.00042 -0.00062 0.00074
N8 0.00065 -0.00141 0.00124
N9 -0.00046 -0.00108 0.00038
K1 0.00002 0.00026 0.00008
K2 0.00001 -0.00005 0.00009
K3 0.00003 0.00007 -0.00009
K4 -0.00004 -0.00013 0.00018
K5 -0.00082 -0.00010 -0.00006
K6 -0.00005 -0.00013 -0.00003
Rb1 -0.00062 -0.00259 0.00064
Rb2 0.00192 0.00528 0.00081
Rb3 -0.00015 -0.00054 -0.00128
Rb4 -0.00153 0.00021 0.00048
Rb5 0.00104 -0.00182 0.00018
Rb6 -0.00025 -0.00033 0.00014
Rb7 0.00015 -0.00035 -0.00139
Cs1 -0.00029 0.00009 -0.00028
Cs2 0.00029 -0.00007 0.00016
Cs3 -0.00040 0.00067 0.00005
Cs4 0.00035 0.00032 -0.00023
Cs5 -0.00025 0.00011 -0.00022
Cs6 -0.00006 0.00002 -0.00007
Cs7 0.00002 0.00000 0.00013
Tl1 -0.00010 0.00004 0.00000
Tl2 -0.00002 0.00007 0.00006
Tl3 -0.00021 0.00011 -0.00004
Tl4 -0.00009 0.00012 0.00001
Tl5 0.00002 -0.00013 0.00017
Tl6 -0.00006 0.00011 -0.00025
Tl7 0.00008 -0.00022 0.00012

Rb2 moved by 0.00066 0.00031 0.01498; energy -155623.817354
N1 0.00103 0.00031 -0.00024
N2 -0.00020 0.00083 0.00023
N3 -0.00087 0.00304 0.00267
N4 0.00057 -0.00325 -0.00285
N5 0.00015 0.00003 -0.00118
N6 0.00046 0.00112 -0.00016
N7 -0.00035 -0.00060 0.00069
N8 0.00063 -0.00144 0.00118
N9 -0.00044 -0.00113 0.00044
K1 0.00001 0.00026 0.00007
K2 -0.00003 -0.00008 -0.00009
K3 -0.00003 0.00014 -0.00017
K4 -0.00006 -0.00024 0.00072
K5 0.00060 -0.00060 0.00077
K6 -0.00005 -0.00013 -0.00003
Rb1 0.00022 -0.00076 0.00021
Rb2 -0.00050 -0.00046 -0.00488
Rb3 0.00056 0.00150 0.00162
Rb4 0.00029 -0.00060 0.00051
Rb5 -0.00004 -0.00024 -0.00010
Rb6 -0.00024 -0.00033 0.00013
Rb7 -0.00094 0.00144 0.00128
Cs1 -0.00022 0.00021 -0.00022
Cs2 0.00029 -0.00009 0.00013
Cs3 -0.00041 0.00065 0.00005
Cs4 0.00034 0.00033 -0.00025
Cs5 -0.00031 0.00002 -0.00050
Cs6 -0.00008 0.00006 -0.00012
Cs7 0.00005 -0.00012 -0.00012
Tl1 -0.00010 0.00003 -0.00001
Tl2 -0.00003 0.00004 0.00005
Tl3 -0.00022 0.00013 -0.00001
Tl4 -0.00007 0.00016 0.00004
Tl5 -0.00006 -0.00015 0.00023
Tl6 -0.00009 0.00015 -0.00022
Tl7 0.00015 -0.00024 0.00012

Rb2 moved by -0.00066 -0.00031 -0.01498; energy -155623.817333
N1 0.00120 0.00043 -0.00032
N2 -0.00009 0.00078 0.00014
N3 -0.00074 0.00279 0.00260
N4 0.00053 -0.00315 -0.00284
N5 0.00012 -0.00001 -0.00129
N6 0.00031 0.00108 -0.00020
N7 -0.00041 -0.00051 0.00069
N8 0.00066 -0.00135 0.00131
N9 -0.00052 -0.00103 0.00034
K1 0.00003 0.00027 0.00008
K2 0.00005 -0.00004 0.00021
K3 0.00003 0.00000 0.00008
K4 0.00008 0.00030 -0.00090
K5 -0.00096 0.00006 -0.00087
K6 -0.00004 -0.00013 -0.00004
Rb1 0.00016 0.00076 -0.00035
Rb2 0.00060 0.00073 0.00522
Rb3 -0.00044 -0.00122 -0.00127
Rb4 -0.00016 0.00045 -0.00051
Rb5 0.00017 0.00023 -0.00011
Rb6 -0.00026 -0.00034 0.00014
Rb7 0.00038 -0.00141 -0.00200
Cs1 -0.00029 0.00004 -0.00033
Cs2 0.00029 -0.00004 0.00018
Cs3 -0.00041 0.00068 0.00008
Cs4 0.00036 0.00030 -0.00021
Cs5 -0.00026 0.00015 -0.00005
Cs6 -0.00007 -0.00001 0.00004
Cs7 -0.00004 0.00008 0.00032
Tl1 -0.00008 0.00008 -0.00002
Tl2 -0.00003 0.00007 0.00011
Tl3 -0.00014 0.00011 -0.00008
Tl4 -0.00010 0.00007 -0.00005
Tl5 0.00006 -0.00006 0.00010
Tl6 -0.00004 0.00006 -0.00027
Tl7 0.00004 -0.00020 0.00007

Rb3 moved by 0.01500 -0.00004 0.00013; energy -155623.817331
N1 0.00114 0.00037 -0.00029
N2 -0.00015 0.00081 0.00019
N3 -0.00077 0.00290 0.00259
N4 0.00051 -0.00318 -0.00282
N5 0.00014 0.00001 -0.00123
N6 0.00038 0.00110 -0.00020
N7 -0.00041 -0.00056 0.00068
N8 0.00065 -0.00141 0.00124
N9 -0.00048 -0.00108 0.00041
K1 -0.00002 0.00025 0.00008
K2 -0.00028 -0.00021 0.00027
K3 0.00014 -0.00074 -0.00081
K4 0.00056 0.00183 0.00038
K5 -0.00026 -0.00025 0.00001
K6 -0.00004 -0.00013 -0.00006
Rb1 0.00026 0.00001 -0.00007
Rb2 -0.00005 0.00042 0.00068
Rb3 -0.00655 -0.00006 0.00010
Rb4 0.00042 -0.00120 -0.00010
Rb5 0.00240 0.00020 -0.00067
Rb6 -0.00025 -0.00033 0.00014
Rb7 -0.00031 0.00001 -0.00034
Cs1 -0.00025 0.00013 -0.00027
Cs2 0.00029 -0.00006 0.00019
Cs3 -0.00042 0.00065 0.00009
Cs4 0.00035 0.00031 -0.00023
Cs5 -0.00028 0.00008 -0.00027
Cs6 -0.00007 0.00004 -0.00004
Cs7 0.00302 -0.00016 -0.00001
Tl1 -0.00011 0.00009 -0.00004
Tl2 0.00002 0.00003 0.00012
Tl3 -0.00026 0.00015 0.00006
Tl4 0.00067 0.00038 0.00032
Tl5 0.00001 -0.00031 0.00031
Tl6 -0.00012 0.00019 -0.00024
Tl7 0.00013 -0.00029 -0.00017

Rb3 moved by -0.01500 0.00004 -0.00013; energy -155623.817333
N1 0.00109 0.00037 -0.00027
N2 -0.00014 0.00081 0.00018
N3 -0.00085 0.00293 0.00269
N4 0.00059 -0.00322 -0.00287
N5 0.00013 0.00000 -0.00124
N6 0.00039 0.00110 -0.00016
N7 -0.00036 -0.00055 0.00070
N8 0.00064 -0.00139 0.00125
N9 -0.00048 -0.00108 0.00037
K1 0.00006 0.00028 0.00008
K2 0.00031 0.00009 -0.00016
K3 -0.00014 0.00088 0.00073
K4 -0.00054 -0.00174 -0.00058
K5 -0.00008 -0.00029 -0.00010
K6 -0.00005 -0.00013 0.00000
Rb1 0.00012 -0.00001 -0.00008
Rb2 0.00017 -0.00015 -0.00033
Rb3 0.00665 0.00030 0.00022
Rb4 -0.00029 0.00104 0.00010
Rb5 -0.00227 -0.00020 0.00042
Rb6 -0.00026 -0.00033 0.00014
Rb7 -0.00026 0.00004 -0.00035
Cs1 -0.00026 0.00013 -0.00027
Cs2 0.00029 -0.00006 0.00013
Cs3 -0.00041 0.00068 0.00004
Cs4 0.00035 0.00032 -0.00023
Cs5 -0.00029 0.00009 -0.00028
Cs6 -0.00007 0.00001 -0.00005
Cs7 -0.00300 0.00011 0.00025
Tl1 -0.00008 0.00003 0.00002
Tl2 -0.00008 0.00007 0.00003
Tl3 -0.00010 0.00009 -0.00015
Tl4 -0.00084 -0.00015 -0.00032
Tl5 -0.00001 0.00010 0.00001
Tl6 -0.00001 0.00001 -0.00026
Tl7 0.00006 -0.00015 0.00035

Rb3 moved by 0.00627 0.01363 0.00017; energy -155623.817338
N1 0.00122 0.00049 -0.00035
N2 -0.00015 0.00079 0.00016
N3 -0.00084 0.00302 0.00270
N4 0.00057 -0.00331 -0.00292
N5 0.00013 0.00000 -0.00127
N6 0.00042 0.00119 -0.00026
N7 -0.00048 -0.00067 0.00074
N8 0.00065 -0.00136 0.00127
N9 -0.00053 -0.00117 0.00044
K1 0.00002 0.00023 0.00008
K2 -0.00024 0.00038 -0.00096
K3 -0.00058 0.00062 0.00091
K4 0.00172 0.00313 0.00047
K5 -0.00020 -0.00028 -0.00010
K6 -0.00002 -0.00010 -0.00003
Rb1 0.00021 0.00006 -0.00017
Rb2 0.00028 0.00079 0.00160
Rb3 -0.00288 -0.00613 -0.00087
Rb4 -0.00079 0.00122 -0.00037
Rb5 0.00121 -0.00002 -0.00064
Rb6 -0.00025 -0.00032 0.00017
Rb7 -0.00030 0.00003 -0.00034
Cs1 -0.00025 0.00012 -0.00025
Cs2 0.00028 -0.00007 0.00021
Cs3 -0.00041 0.00068 0.00010
Cs4 0.00036 0.00029 -0.00020
Cs5 -0.00028 0.00010 -0.00027
Cs6 -0.00008 0.00000 -0.00004
Cs7 0.00133 -0.00036 -0.00031
Tl1 -0.00008 0.00003 -0.00006
Tl2 -0.00003 0.00004 0.00016
Tl3 -0.00025 0.00008 -0.00008
Tl4 0.00040 0.00081 0.00059
Tl5 -0.00008 -0.00027 0.00032
Tl6 -0.00016 0.00028 -0.00032
Tl7 0.00007 -0.00031 -0.00014

Rb3 moved by -0.00627 -0.01363 -0.00017; energy -155623.817321
N1 0.00102 0.00025 -0.00022
N2 -0.00015 0.00082 0.00022
N3 -0.00078 0.00282 0.00257
N4 0.00052 -0.00309 -0.00278
N5 0.00014 0.00002 -0.00120
N6 0.00035 0.00102 -0.00010
N7 -0.00029 -0.00045 0.00064
N8 0.00064 -0.00144 0.00121
N9 -0.00043 -0.00099 0.00034
K1 0.00002 0.00030 0.00007
K2 0.00027 -0.00050 0.00109
K3 0.00056 -0.00049 -0.00099
K4 -0.00168 -0.00305 -0.00064
K5 -0.00015 -0.00026 0.00001
K6 -0.00007 -0.00016 -0.00004
Rb1 0.00016 -0.00006 0.00002
Rb2 -0.00017 -0.00053 -0.00127
Rb3 0.00298 0.00636 0.00118
Rb4 0.00091 -0.00136 0.00036
Rb5 -0.00107 0.00001 0.00043
Rb6 -0.00025 -0.00035 0.00011
Rb7 -0.00027 0.00002 -0.00035
Cs1 -0.00027 0.00014 -0.00028
Cs2 0.00030 -0.00006 0.00011
Cs3 -0.00041 0.00065 0.00002
Cs4 0.00035 0.00034 -0.00025
Cs5 -0.00029 0.00008 -0.00028
Cs6 -0.00007 0.00005 -0.00004
Cs7 -0.00132 0.00032 0.00050
Tl1 -0.00010 0.00008 0.00004
Tl2 -0.00003 0.00006 -0.00001
Tl3 -0.00010 0.00016 -0.00001
Tl4 -0.00057 -0.00057 -0.00058
Tl5 0.00008 0.00005 0.00000
Tl6 0.00003 -0.00008 -0.00018
Tl7 0.00012 -0.00013 0.00032

Rb3 moved by 0.00066 0.00031 0.01498; energy -155623.817292
N1 0.00114 0.00034 -0.00028
N2 -0.00016 0.00076 0.00012
N3 -0.00082 0.00292 0.00265
N4 0.00054 -0.00319 -0.00288
N5 0.00014 -0.00002 -0.00131
N6 0.00045 0.00118 -0.00027
N7 -0.00038 -0.00052 0.00066
N8 0.00064 -0.00130 0.00134
N9 -0.00054 -0.00119 0.00042
K1 0.00005 0.00020 0.00006
K2 0.00029 -0.00140 0.00203
K3 -0.00072 0.00142 0.00070
K4 0.00056 0.00057 -0.00012
K5 -0.00011 -0.00035 -0.00022
K6 0.00002 -0.00006 0.00000
Rb1 0.00021 -0.00009 0.00033
Rb2 0.00056 0.00149 0.00161
Rb3 -0.00025 -0.00106 -0.00760
Rb4 -0.00013 -0.00035 0.00030
Rb5 -0.00036 -0.00038 0.00069
Rb6 -0.00028 -0.00028 0.00018
Rb7 -0.00027 0.00005 -0.00036
Cs1 -0.00024 0.00014 -0.00024
Cs2 0.00029 -0.00009 0.00016
Cs3 -0.00050 0.00071 0.00013
Cs4 0.00033 0.00030 -0.00022
Cs5 -0.00029 0.00007 -0.00025
Cs6 -0.00008 0.00001 -0.00002
Cs7 0.00002 -0.00035 0.00074
Tl1 -0.00013 -0.00003 0.00000
Tl2 0.00014 -0.00005 0.00028
Tl3 -0.00020 -0.00002 -0.00027
Tl4 0.00030 0.00087 0.00218
Tl5 -0.00004 -0.00014 -0.00010
Tl6 -0.00017 0.00019 -0.00031
Tl7 0.00002 -0.00033 -0.00013

Rb3 moved by -0.00066 -0.00031 -0.01498; energy -155623.817355
N1 0.00109 0.00040 -0.00028
N2 -0.00014 0.00085 0.00026
N3 -0.00079 0.00292 0.00262
N4 0.00056 -0.00321 -0.00281
N5 0.00014 0.00004 -0.00115
N6 0.00032 0.00102 -0.00009
N7 -0.00039 -0.00059 0.00072
N8 0.00065 -0.00150 0.00114
N9 -0.00042 -0.00096 0.00036
K1 0.00000 0.00033 0.00010
K2 -0.00026 0.00125 -0.00188
K3 0.00071 -0.00128 -0.00078
K4 -0.00054 -0.00049 -0.00008
K5 -0.00024 -0.00019 0.00013
K6 -0.00011 -0.00019 -0.00006
Rb1 0.00017 0.00010 -0.00050
Rb2 -0.00045 -0.00125 -0.00128
Rb3 0.00034 0.00130 0.00780
Rb4 0.00026 0.00020 -0.00029
Rb5 0.00049 0.00037 -0.00090
Rb6 -0.00022 -0.00039 0.00010
Rb7 -0.00030 0.00001 -0.00033
Cs1 -0.00027 0.00011 -0.00030
Cs2 0.00030 -0.00004 0.00015
Cs3 -0.00032 0.00062 0.00000
Cs4 0.00038 0.00033 -0.00024
Cs5 -0.00028 0.00011 -0.00029
Cs6 -0.00006 0.00004 -0.00007
Cs7 0.00000 0.00031 -0.00054
Tl1 -0.00005 0.00015 -0.00002
Tl2 -0.00019 0.00016 -0.00012
Tl3 -0.00016 0.00026 0.00017
Tl4 -0.00045 -0.00059 -0.00207
Tl5 0.00004 -0.00008 0.00042
Tl6 0.00004 0.00002 -0.00019
Tl7 0.00017 -0.00011 0.00031

Rb4 moved by 0.01500 -0.00004 0.00013; energy -155623.817345
N1 0.00118 0.00048 -0.00035
N2 -0.00014 0.00080 0.00017
N3 -0.00089 0.00302 0.00273
N4 0.00063 -0.00332 -0.00295
N5 0.00013 0.00000 -0.00126
N6 0.00045 0.00124 -0.00026
N7 -0.00045 -0.00065 0.00077
N8 0.00065 -0.00137 0.00127
N9 -0.00056 -0.00121 0.00046
K1 0.00002 0.00027 0.00008
K2 -0.00002 -0.00002 0.00019
K3 -0.00014 0.00008 -0.00021
K4 0.00126 -0.00019 0.00047
K5 -0.00020 -0.00025 -0.00017
K6 -0.00005 -0.00013 -0.00004
Rb1 0.00014 -0.00020 -0.00042
Rb2 0.00392 0.00011 0.00021
Rb3 0.00041 -0.00097 -0.00002
Rb4 -0.00572 -0.00054 -0.00025
Rb5 0.00075 0.00173 0.00019
Rb6 -0.00025 -0.00032 0.00017
Rb7 -0.00037 0.00003 -0.00038
Cs1 -0.00027 0.00012 -0.00028
Cs2 0.00028 -0.00006 0.00019
Cs3 -0.00043 0.00068 0.00009
Cs4 0.00035 0.00029 -0.00021
Cs5 -0.00028 0.00009 -0.00026
Cs6 -0.00007 0.00002 -0.00003
Cs7 0.00002 0.00013 0.00041
Tl1 -0.00006 0.00007 0.00001
Tl2 -0.00004 0.00005 0.00006
Tl3 -0.00007 0.00011 -0.00014
Tl4 -0.00015 0.00009 -0.00010
Tl5 -0.00010 -0.00002 0.00005
Tl6 -0.00003 0.00007 -0.00025
Tl7 0.00009 -0.00023 0.00008

Rb4 moved by -0.01500 0.00004 -0.00013; energy -155623.817331
N1 0.00106 0.00026 -0.00022
N2 -0.00016 0.00082 0.00021
N3 -0.00072 0.00281 0.00254
N4 0.00047 -0.00308 -0.00274
N5 0.00015 0.00001 -0.00120
N6 0.00032 0.00096 -0.00010
N7 -0.00032 -0.00046 0.00061
N8 0.00064 -0.00142 0.00122
N9 -0.00040 -0.00094 0.00031
K1 0.00002 0.00027 0.00008
K2 0.00005 -0.00010 -0.00008
K3 0.00014 0.00005 0.00012
K4 -0.00124 0.00026 -0.00064
K5 -0.00015 -0.00029 0.00008
K6 -0.00004 -0.00013 -0.00003
Rb1 0.00023 0.00020 0.00027
Rb2 -0.00381 0.00018 0.00009
Rb3 -0.00030 0.00124 0.00035
Rb4 0.00585 0.00039 0.00027
Rb5 -0.00062 -0.00176 -0.00041
Rb6 -0.00025 -0.00035 0.00011
Rb7 -0.00021 0.00002 -0.00032
Cs1 -0.00024 0.00013 -0.00025
Cs2 0.00030 -0.00007 0.00013
Cs3 -0.00039 0.00065 0.00004
Cs4 0.00035 0.00034 -0.00025
Cs5 -0.00029 0.00009 -0.00029
Cs6 -0.00007 0.00004 -0.00005
Cs7 -0.00001 -0.00017 -0.00021
Tl1 -0.00012 0.00005 -0.00003
Tl2 -0.00002 0.00005 0.00009
Tl3 -0.00029 0.00012 0.00005
Tl4 -0.00002 0.00014 0.00010
Tl5 0.00010 -0.00020 0.00028
Tl6 -0.00010 0.00014 -0.00025
Tl7 0.00010 -0.00021 0.00011

Rb4 moved by 0.00627 0.01363 0.00017; energy -155623.817334
N1 0.00115 0.00041 -0.00031
N2 -0.00014 0.00081 0.00019
N3 -0.00082 0.00294 0.00262
N4 0.00055 -0.00322 -0.00287
N5 0.00013 0.00002 -0.00124
N6 0.00043 0.00120 -0.00022
N7 -0.00041 -0.00059 0.00072
N8 0.00065 -0.00140 0.00124
N9 -0.00053 -0.00117 0.00044
K1 0.00002 0.00027 0.00008
K2 0.00002 -0.00003 0.00001
K3 0.00000 0.00014 -0.00082
K4 0.00038 0.00000 -0.00006
K5 -0.00014 -0.00007 -0.00071
K6 -0.00006 -0.00014 -0.00004
Rb1 -0.00003 0.00030 0.00056
Rb2 0.00168 -0.00017 -0.00027
Rb3 -0.00081 0.00142 -0.00014
Rb4 -0.00280 -0.00562 0.00084
Rb5 0.00192 0.00362 -0.00006
Rb6 -0.00025 -0.00033 0.00014
Rb7 -0.00033 0.00003 -0.00043
Cs1 -0.00027 0.00013 -0.00028
Cs2 0.00029 -0.00006 0.00016
Cs3 -0.00042 0.00066 0.00008
Cs4 0.00036 0.00030 -0.00022
Cs5 -0.00028 0.00007 -0.00028
Cs6 -0.00006 0.00005 -0.00003
Cs7 0.00014 0.00032 0.00098
Tl1 -0.00009 0.00009 0.00000
Tl2 -0.00003 0.00004 0.00005
Tl3 -0.00012 0.00011 -0.00009
Tl4 -0.00012 0.00009 0.00005
Tl5 -0.00007 -0.00006 0.00012
Tl6 -0.00006 0.00008 -0.00025
Tl7 0.00017 -0.00023 0.00003

Rb4 moved by -0.00627 -0.01363 -0.00017; energy -155623.817335
N1 0.00109 0.00034 -0.00025
N2 -0.00015 0.00080 0.00018
N3 -0.00079 0.00290 0.00265
N4 0.00055 -0.00318 -0.00282
N5 0.00014 0.00000 -0.00123
N6 0.00034 0.00100 -0.00014
N7 -0.00036 -0.00052 0.00066
N8 0.00064 -0.00140 0.00124
N9 -0.00043 -0.00099 0.00034
K1 0.00003 0.00026 0.00008
K2 0.00001 -0.00010 0.00011
K3 0.00000 0.00000 0.00073
K4 -0.00037 0.00007 -0.00013
K5 -0.00020 -0.00047 0.00061
K6 -0.00003 -0.00012 -0.00002
Rb1 0.00041 -0.00030 -0.00071
Rb2 -0.00155 0.00043 0.00061
Rb3 0.00093 -0.00117 0.00048
Rb4 0.00293 0.00548 -0.00082
Rb5 -0.00181 -0.00362 -0.00017
Rb6 -0.00025 -0.00033 0.00013
Rb7 -0.00024 0.00003 -0.00027
Cs1 -0.00024 0.00012 -0.00026
Cs2 0.00030 -0.00007 0.00015
Cs3 -0.00040 0.00067 0.00005
Cs4 0.00035 0.00033 -0.00024
Cs5 -0.00029 0.00010 -0.00027
Cs6 -0.00008 0.00001 -0.00005
Cs7 -0.00012 -0.00036 -0.00077
Tl1 -0.00009 0.00003 -0.00002
Tl2 -0.00002 0.00006 0.00010
Tl3 -0.00023 0.00013 0.00000
Tl4 -0.00005 0.00015 -0.00006
Tl5 0.00007 -0.00016 0.00020
Tl6 -0.00007 0.00013 -0.00025
Tl7 0.00002 -0.00021 0.00016

Rb4 moved by 0.00066 0.00031 0.01498; energy -155623.817344
N1 0.00101 0.00021 -0.00019
N2 -0.00014 0.00080 0.00017
N3 -0.00080 0.00279 0.00253
N4 0.00050 -0.00307 -0.00275
N5 0.00013 0.00001 -0.00123
N6 0.00031 0.00097 -0.00012
N7 -0.00027 -0.00040 0.00060
N8 0.00064 -0.00140 0.00125
N9 -0.00040 -0.00094 0.00030
K1 0.00003 0.00025 0.00006
K2 0.00009 -0.00013 -0.00022
K3 -0.00041 -0.00080 0.00242
K4 0.00091 -0.00021 0.00059
K5 -0.00029 -0.00095 0.00143
K6 -0.00004 -0.00011 -0.00004
Rb1 -0.00015 0.00083 0.00069
Rb2 0.00025 -0.00041 0.00069
Rb3 -0.00006 -0.00024 0.00045
Rb4 -0.00041 0.00087 -0.00627
Rb5 0.00042 0.00019 -0.00016
Rb6 -0.00026 -0.00034 0.00014
Rb7 -0.00032 -0.00002 -0.00058
Cs1 -0.00024 0.00011 -0.00025
Cs2 0.00028 -0.00005 0.00013
Cs3 -0.00040 0.00067 0.00005
Cs4 0.00036 0.00035 -0.00026
Cs5 -0.00028 0.00007 -0.00034
Cs6 -0.00009 0.00000 0.00000
Cs7 0.00022 0.00074 0.00087
Tl1 -0.00006 0.00005 0.00006
Tl2 -0.00014 0.00007 0.00002
Tl3 -0.00020 0.00012 0.00001
Tl4 -0.00012 0.00020 -0.00005
Tl5 -0.00002 -0.00011 0.00000
Tl6 -0.00004 0.00013 -0.00019
Tl7 -0.00004 -0.00028 0.00021

Rb4 moved by -0.00066 -0.00031 -0.01498; energy -155623.817325
N1 0.00123 0.00054 -0.00038
N2 -0.00015 0.00081 0.00021
N3 -0.00082 0.00304 0.00274
N4 0.00059 -0.00334 -0.00294
N5 0.00014 0.00001 -0.00124
N6 0.00046 0.00124 -0.00024
N7 -0.00050 -0.00072 0.00079
N8 0.00065 -0.00140 0.00124
N9 -0.00056 -0.00122 0.00048
K1 0.00001 0.00029 0.00009
K2 -0.00007 0.00000 0.00034
K3 0.00040 0.00092 -0.00246
K4 -0.00087 0.00028 -0.00079
K5 -0.00005 0.00042 -0.00155
K6 -0.00005 -0.00015 -0.00002
Rb1 0.00053 -0.00084 -0.00084
Rb2 -0.00014 0.00068 -0.00034
Rb3 0.00017 0.00049 -0.00013
Rb4 0.00053 -0.00101 0.00626
Rb5 -0.00029 -0.00020 -0.00004
Rb6 -0.00024 -0.00032 0.00014
Rb7 -0.00025 0.00007 -0.00012
Cs1 -0.00027 0.00014 -0.00029
Cs2 0.00031 -0.00007 0.00019
Cs3 -0.00042 0.00066 0.00008
Cs4 0.00034 0.00027 -0.00019
Cs5 -0.00029 0.00010 -0.00020
Cs6 -0.00006 0.00005 -0.00008
Cs7 -0.00020 -0.00077 -0.00066
Tl1 -0.00013 0.00007 -0.00008
Tl2 0.00008 0.00003 0.00013
Tl3 -0.00015 0.00012 -0.00010
Tl4 -0.00006 0.00003 0.00004
Tl5 0.00001 -0.00010 0.00031
Tl6 -0.00009 0.00007 -0.00030
Tl7 0.00022 -0.00016 -0.00002

Rb5 moved by 0.01500 -0.00004 0.00013; energy -155623.817344
N1 0.00110 0.00035 -0.00027
N2 -0.00015 0.00081 0.00019
N3 -0.00081 0.00293 0.00268
N4 0.00058 -0.00322 -0.00287
N5 0.00014 0.00000 -0.00124
N6 0.00038 0.00109 -0.00017
N7 -0.00038 -0.00053 0.00067
N8 0.00065 -0.00140 0.00125
N9 -0.00049 -0.00107 0.00039
K1 0.00003 0.00027 0.00008
K2 0.00000 -0.00007 0.00006
K3 -0.00006 0.00000 -0.00011
K4 0.00010 -0.00023 -0.00056
K5 -0.00028 -0.00015 0.00022
K6 -0.00004 -0.00012 -0.00003
Rb1 0.00203 -0.00003 -0.00010
Rb2 0.00047 -0.00113 0.00008
Rb3 0.00239 0.00031 -0.00035
Rb4 0.00075 0.00165 0.00029
Rb5 -0.00499 -0.00041 0.00035
Rb6 -0.00025 -0.00034 0.00014
Rb7 -0.00034 0.00004 -0.00035
Cs1 -0.00027 0.00014 -0.00024
Cs2 0.00028 -0.00006 0.00016
Cs3 -0.00040 0.00066 0.00005
Cs4 0.00035 0.00032 -0.00023
Cs5 -0.00030 0.00009 -0.00026
Cs6 -0.00006 0.00002 -0.00006
Cs7 -0.00007 -0.00005 0.00014
Tl1 -0.00008 0.00005 -0.00003
Tl2 -0.00005 0.00007 0.00008
Tl3 -0.00022 0.00013 0.00000
Tl4 -0.00007 0.00014 0.00006
Tl5 0.00004 -0.00012 0.00018
Tl6 -0.00006 0.00011 -0.00026
Tl7 0.00008 -0.00024 0.00006

Rb5 moved by -0.01500 0.00004 -0.00013; energy -155623.817343
N1 0.00113 0.00039 -0.00029
N2 -0.00015 0.00080 0.00019
N3 -0.00080 0.00290 0.00259
N4 0.00052 -0.00318 -0.00283
N5 0.00014 0.00002 -0.00122
N6 0.00039 0.00111 -0.00019
N7 -0.00039 -0.00058 0.00071
N8 0.00064 -0.00140 0.00123
N9 -0.00048 -0.00109 0.00039
K1 0.00002 0.00026 0.00007
K2 0.00002 -0.00005 0.00005
K3 0.00005 0.00013 0.00003
K4 -0.00008 0.00031 0.00036
K5 -0.00006 -0.00039 -0.00031
K6 -0.00005 -0.00014 -0.00004
Rb1 -0.00165 0.00003 -0.00008
Rb2 -0.00035 0.00138 0.00027
Rb3 -0.00228 -0.00006 0.00071
Rb4 -0.00062 -0.00178 -0.00029
Rb5 0.00511 0.00040 -0.00057
Rb6 -0.00025 -0.00032 0.00014
Rb7 -0.00023 0.00002 -0.00035
Cs1 -0.00024 0.00012 -0.00030
Cs2 0.00030 -0.00007 0.00016
Cs3 -0.00042 0.00067 0.00007
Cs4 0.00035 0.00031 -0.00023
Cs5 -0.00027 0.00009 -0.00029
Cs6 -0.00008 0.00003 -0.00003
Cs7 0.00009 0.00000 0.00005
Tl1 -0.00011 0.00007 0.00001
Tl2 -0.00001 0.00003 0.00007
Tl3 -0.00014 0.00010 -0.00009
Tl4 -0.00010 0.00009 -0.00007
Tl5 -0.00004 -0.00010 0.00014
Tl6 -0.00007 0.00009 -0.00024
Tl7 0.00010 -0.00020 0.00013

Rb5 moved by 0.00627 0.01363 0.00017; energy -155623.817336
N1 0.00109 0.00035 -0.00026
N2 -0.00015 0.00080 0.00018
N3 -0.00080 0.00291 0.00268
N4 0.00057 -0.00319 -0.00285
N5 0.00014 0.00000 -0.00125
N6 0.00034 0.00101 -0.00015
N7 -0.00037 -0.00052 0.00068
N8 0.00065 -0.00140 0.00125
N9 -0.00044 -0.00101 0.00034
K1 0.00003 0.00026 0.00008
K2 0.00000 -0.00009 0.00007
K3 -0.00007 0.00000 -0.00015
K4 -0.00020 0.00020 0.00044
K5 -0.00013 0.00046 0.00132
K6 -0.00004 -0.00012 -0.00002
Rb1 0.00100 -0.00009 -0.00022
Rb2 -0.00098 0.00198 -0.00008
Rb3 0.00121 0.00011 -0.00040
Rb4 0.00196 0.00353 0.00018
Rb5 -0.00243 -0.00629 -0.00023
Rb6 -0.00026 -0.00033 0.00013
Rb7 -0.00031 0.00018 -0.00091
Cs1 -0.00025 0.00011 -0.00027
Cs2 0.00030 -0.00007 0.00015
Cs3 -0.00040 0.00067 0.00005
Cs4 0.00034 0.00033 -0.00024
Cs5 -0.00030 0.00010 -0.00026
Cs6 -0.00007 0.00002 -0.00007
Cs7 -0.00006 0.00003 -0.00031
Tl1 -0.00009 0.00003 -0.00002
Tl2 -0.00003 0.00006 0.00008
Tl3 -0.00023 0.00011 -0.00001
Tl4 -0.00004 0.00012 0.00001
Tl5 0.00004 -0.00014 0.00014
Tl6 -0.00006 0.00013 -0.00024
Tl7 0.00004 -0.00024 0.00014

Rb5 moved by -0.00627 -0.01363 -0.00017; energy -155623.817326
N1 0.00114 0.00039 -0.00031
N2 -0.00015 0.00081 0.00019
N3 -0.00081 0.00292 0.00259
N4 0.00053 -0.00321 -0.00284
N5 0.00013 0.00002 -0.00122
N6 0.00043 0.00119 -0.00021
N7 -0.00040 -0.00059 0.00070
N8 0.00064 -0.00140 0.00123
N9 -0.00053 -0.00115 0.00043
K1 0.00002 0.00027 0.00008
K2 0.00003 -0.00003 0.00005
K3 0.00007 0.00014 0.00006
K4 0.00021 -0.00013 -0.00063
K5 -0.00021 -0.00100 -0.00143
K6 -0.00005 -0.00014 -0.00004
Rb1 -0.00062 0.00009 0.00007
Rb2 0.00108 -0.00170 0.00042
Rb3 -0.00110 0.00015 0.00073
Rb4 -0.00181 -0.00368 -0.00016
Rb5 0.00255 0.00627 0.00002
Rb6 -0.00025 -0.00034 0.00015
Rb7 -0.00026 -0.00013 0.00021
Cs1 -0.00026 0.00015 -0.00027
Cs2 0.00029 -0.00006 0.00017
Cs3 -0.00042 0.00066 0.00007
Cs4 0.00036 0.00030 -0.00022
Cs5 -0.00027 0.00007 -0.00029
Cs6 -0.00007 0.00004 -0.00002
Cs7 0.00008 -0.00008 0.00051
Tl1 -0.00010 0.00008 0.00000
Tl2 -0.00003 0.00004 0.00007
Tl3 -0.00012 0.00013 -0.00008
Tl4 -0.00013 0.00011 -0.00002
Tl5 -0.00004 -0.00008 0.00018
Tl6 -0.00007 0.00007 -0.00025
Tl7 0.00014 -0.00020 0.00005

Rb5 moved by 0.00066 0.00031 0.01498; energy -155623.817343
N1 0.00099 0.00020 -0.00020
N2 -0.00014 0.00081 0.00019
N3 -0.00082 0.00285 0.00262
N4 0.00053 -0.00313 -0.00278
N5 0.00013 0.00002 -0.00120
N6 0.00032 0.00094 -0.00011
N7 -0.00026 -0.00040 0.00059
N8 0.00064 -0.00142 0.00122
N9 -0.00041 -0.00091 0.00031
K1 0.00002 0.00026 0.00009
K2 0.00002 -0.00006 0.00002
K3 -0.00006 -0.00002 -0.00028
K4 -0.00048 0.00086 0.00086
K5 0.00006 0.00113 0.00138
K6 -0.00005 -0.00012 -0.00004
Rb1 0.00022 -0.00017 0.00074
Rb2 -0.00007 -0.00012 0.00018
Rb3 -0.00039 -0.00021 0.00096
Rb4 0.00043 -0.00001 -0.00006
Rb5 0.00035 -0.00045 -0.00624
Rb6 -0.00025 -0.00033 0.00012
Rb7 -0.00026 -0.00057 0.00094
Cs1 -0.00023 0.00010 -0.00032
Cs2 0.00030 -0.00006 0.00013
Cs3 -0.00039 0.00067 0.00003
Cs4 0.00035 0.00034 -0.00026
Cs5 -0.00026 0.00010 -0.00028
Cs6 -0.00011 0.00001 -0.00014
Cs7 0.00008 -0.00040 0.00138
Tl1 -0.00012 0.00005 0.00002
Tl2 0.00001 0.00008 0.00014
Tl3 -0.00021 0.00011 -0.00003
Tl4 -0.00004 0.00012 -0.00008
Tl5 0.00007 -0.00016 0.00016
Tl6 -0.00003 0.00012 -0.00027
Tl7 0.00004 -0.00021 0.00018

Rb5 moved by -0.00066 -0.00031 -0.01498; energy -155623.817328
N1 0.00124 0.00054 -0.00037
N2 -0.00015 0.00080 0.00018
N3 -0.00079 0.00298 0.00265
N4 0.00056 -0.00327 -0.00291
N5 0.00014 -0.00001 -0.00127
N6 0.00045 0.00125 -0.00025
N7 -0.00051 -0.00071 0.00079
N8 0.00065 -0.00138 0.00127
N9 -0.00055 -0.00125 0.00046
K1 0.00002 0.00027 0.00007
K2 0.00000 -0.00006 0.00010
K3 0.00005 0.00016 0.00019
K4 0.00049 -0.00076 -0.00104
K5 -0.00041 -0.00170 -0.00149
K6 -0.00004 -0.00014 -0.00003
Rb1 0.00015 0.00017 -0.00089
Rb2 0.00018 0.00038 0.00017
Rb3 0.00050 0.00046 -0.00063
Rb4 -0.00030 -0.00014 0.00006
Rb5 -0.00020 0.00045 0.00604
Rb6 -0.00025 -0.00033 0.00015
Rb7 -0.00031 0.00065 -0.00167
Cs1 -0.00028 0.00016 -0.00021
Cs2 0.00029 -0.00007 0.00018
Cs3 -0.00043 0.00066 0.00009
Cs4 0.00035 0.00029 -0.00020
Cs5 -0.00031 0.00008 -0.00027
Cs6 -0.00004 0.00004 0.00005
Cs7 -0.00006 0.00034 -0.00116
Tl1 -0.00006 0.00007 -0.00005
Tl2 -0.00006 0.00002 0.00002
Tl3 -0.00014 0.00013 -0.00006
Tl4 -0.00013 0.00011 0.00007
Tl5 -0.00007 -0.00006 0.00016
Tl6 -0.00010 0.00009 -0.00023
Tl7 0.00014 -0.00023 0.00000

Rb6 moved by 0.01500 -0.00004 0.00013; energy -155623.817178
N1 0.00022 -0.00080 0.00018
N2 -0.00189 0.00076 0.00292
N3 -0.00009 0.00163 0.00171
N4 -0.00039 -0.00209 -0.00200
N5 0.00632 0.00496 -0.00146
N6 0.00749 0.01099 -0.00066
N7 0.00050 0.00086 0.00031
N8 0.00604 -0.00012 -0.00536
N9 -0.00306 -0.00995 0.00542
K1 0.00168 0.00272 0.00230
K2 0.00000 -0.00009 0.00005
K3 -0.00010 0.00011 0.00001
K4 0.00002 0.00000 -0.00011
K5 -0.00017 -0.00028 -0.00001
K6 -0.00008 0.00110 -0.00209
Rb1 0.00019 0.00000 -0.00006
Rb2 0.00005 0.00013 0.00018
Rb3 0.00006 0.00013 0.00014
Rb4 0.00006 -0.00007 -0.00001
Rb5 0.00006 -0.00001 -0.00011
Rb6 -0.02982 -0.00493 0.00216
Rb7 -0.00029 0.00002 -0.00029
Cs1 -0.00052 0.00017 -0.00058
Cs2 0.00212 -0.00109 0.00161
Cs3 0.00514 -0.00004 0.00025
Cs4 0.00057 0.00168 -0.00008
Cs5 -0.00050 0.00084 -0.00070
Cs6 -0.00018 -0.00089 -0.00057
Cs7 -0.00002 -0.00009 0.00016
Tl1 0.00445 -0.00385 -0.00470
Tl2 0.00080 -0.00147 0.00008
Tl3 -0.00029 0.00005 0.00003
Tl4 0.00023 0.00056 -0.00023
Tl5 0.00011 -0.00004 0.00060
Tl6 0.00119 -0.00066 0.00058
Tl7 0.00010 -0.00026 0.00034

Rb6 moved by -0.01500 0.00004 -0.00013; energy -155623.817139
N1 0.00203 0.00156 -0.00076
N2 0.00163 0.00089 -0.00257
N3 -0.00153 0.00420 0.00357
N4 0.00149 -0.00432 -0.00370
N5 -0.00639 -0.00518 -0.00078
N6 -0.00666 -0.00876 0.00048
N7 -0.00128 -0.00199 0.00107
N8 -0.00494 -0.00286 0.00794
N9 0.00210 0.00782 -0.00462
K1 -0.00164 -0.00221 -0.00216
K2 0.00003 -0.00004 0.00007
K3 0.00010 0.00002 -0.00009
K4 0.00000 0.00007 -0.00009
K5 -0.00018 -0.00026 -0.00008
K6 -0.00003 -0.00136 0.00202
Rb1 0.00019 0.00000 -0.00009
Rb2 0.00006 0.00013 0.00016
Rb3 0.00005 0.00013 0.00019
Rb4 0.00006 -0.00008 0.00001
Rb5 0.00007 0.00000 -0.00010
Rb6 0.02966 0.00471 -0.00220
Rb7 -0.00028 0.00004 -0.00041
Cs1 0.00002 0.00008 0.00006
Cs2 -0.00153 0.00094 -0.00127
Cs3 -0.00598 0.00140 -0.00013
Cs4 0.00012 -0.00105 -0.00037
Cs5 -0.00006 -0.00067 0.00015
Cs6 0.00005 0.00094 0.00048
Cs7 0.00004 0.00004 0.00004
Tl1 -0.00450 0.00385 0.00454
Tl2 -0.00085 0.00158 0.00006
Tl3 -0.00007 0.00017 -0.00012
Tl4 -0.00040 -0.00033 0.00022
Tl5 -0.00010 -0.00017 -0.00027
Tl6 -0.00134 0.00088 -0.00111
Tl7 0.00008 -0.00018 -0.00015

Rb6 moved by 0.00627 0.01363 0.00017; energy -155623.817212
N1 -0.00022 -0.00147 0.00030
N2 -0.00109 0.00330 0.00404
N3 -0.00012 0.00158 0.00170
N4 -0.00023 -0.00220 -0.00168
N5 0.00636 0.00645 -0.00082
N6 0.00572 0.00917 0.00111
N7 0.00069 0.00064 0.00047
N8 0.00477 -0.00388 -0.00760
N9 -0.00262 -0.00612 0.00264
K1 0.00286 0.00231 0.00269
K2 0.00007 -0.00002 0.00017
K3 0.00004 0.00007 -0.00003
K4 -0.00002 0.00003 -0.00003
K5 -0.00017 -0.00025 -0.00001
K6 0.00103 0.00103 -0.00338
Rb1 0.00020 -0.00001 -0.00006
Rb2 0.00006 0.00013 0.00018
Rb3 0.00006 0.00014 0.00020
Rb4 0.00007 -0.00008 -0.00001
Rb5 0.00006 0.00000 -0.00010
Rb6 -0.01683 -0.01881 0.00235
Rb7 -0.00029 0.00001 -0.00032
Cs1 -0.00035 0.00009 -0.00082
Cs2 -0.00032 0.00056 -0.00057
Cs3 0.00157 -0.00026 0.00058
Cs4 0.00211 0.00338 0.00032
Cs5 -0.00029 0.00070 -0.00108
Cs6 -0.00035 -0.00035 0.00062
Cs7 0.00000 -0.00001 0.00013
Tl1 -0.00185 0.00052 0.00124
Tl2 -0.00142 0.00334 -0.00147
Tl3 0.00001 0.00006 -0.00019
Tl4 0.00006 -0.00030 0.00005
Tl5 -0.00003 0.00044 0.00016
Tl6 -0.00010 0.00021 -0.00072
Tl7 0.00056 -0.00041 -0.00004

Rb6 moved by -0.00627 -0.01363 -0.00017; energy -155623.817193
N1 0.00247 0.00224 -0.00088
N2 0.00082 -0.00169 -0.00369
N3 -0.00150 0.00426 0.00358
N4 0.00133 -0.00420 -0.00402
N5 -0.00653 -0.00665 -0.00142
N6 -0.00491 -0.00699 -0.00128
N7 -0.00147 -0.00178 0.00092
N8 -0.00361 0.00103 0.01015
N9 0.00165 0.00403 -0.00192
K1 -0.00285 -0.00179 -0.00258
K2 -0.00005 -0.00011 -0.00005
K3 -0.00005 0.00006 -0.00006
K4 0.00004 0.00005 -0.00016
K5 -0.00017 -0.00029 -0.00008
K6 -0.00112 -0.00130 0.00329
Rb1 0.00018 0.00000 -0.00009
Rb2 0.00005 0.00014 0.00016
Rb3 0.00006 0.00012 0.00013
Rb4 0.00005 -0.00007 0.00002
Rb5 0.00008 -0.00001 -0.00011
Rb6 0.01688 0.01827 -0.00240
Rb7 -0.00028 0.00004 -0.00038
Cs1 -0.00015 0.00016 0.00028
Cs2 0.00090 -0.00068 0.00088
Cs3 -0.00236 0.00158 -0.00046
Cs4 -0.00140 -0.00274 -0.00074
Cs5 -0.00028 -0.00052 0.00054
Cs6 0.00020 0.00040 -0.00070
Cs7 0.00002 -0.00004 0.00007
Tl1 0.00166 -0.00037 -0.00125
Tl2 0.00131 -0.00313 0.00158
Tl3 -0.00037 0.00018 0.00011
Tl4 -0.00023 0.00053 -0.00005
Tl5 0.00003 -0.00065 0.00016
Tl6 -0.00002 -0.00002 0.00023
Tl7 -0.00038 -0.00003 0.00023

Rb6 moved by 0.00066 0.00031 0.01498; energy -155623.817298
N1 0.00100 0.00026 -0.00050
N2 0.00179 0.00356 0.00092
N3 -0.00092 0.00346 0.00298
N4 0.00080 -0.00382 -0.00338
N5 -0.00198 -0.00119 0.00080
N6 0.01088 0.01849 -0.00214
N7 -0.00013 -0.00031 0.00087
N8 -0.00378 -0.00617 0.00095
N9 -0.00486 -0.01673 0.01193
K1 0.00244 0.00247 0.00074
K2 0.00003 0.00000 0.00017
K3 -0.00009 0.00002 0.00010
K4 -0.00004 0.00002 -0.00004
K5 -0.00017 -0.00027 -0.00007
K6 -0.00211 -0.00277 0.00291
Rb1 0.00019 0.00000 -0.00008
Rb2 0.00005 0.00013 0.00017
Rb3 0.00005 0.00016 0.00021
Rb4 0.00009 -0.00008 0.00000
Rb5 0.00006 -0.00001 -0.00012
Rb6 0.00051 0.00084 -0.02049
Rb7 -0.00026 0.00005 -0.00033
Cs1 -0.00143 0.00021 -0.00087
Cs2 0.00062 -0.00053 0.00053
Cs3 -0.00069 0.00093 -0.00076
Cs4 0.00057 -0.00024 -0.00016
Cs5 0.00007 0.00013 0.00006
Cs6 0.00006 0.00082 0.00121
Cs7 0.00002 0.00007 0.00023
Tl1 -0.00431 0.00303 0.00240
Tl2 0.00008 -0.00126 0.00072
Tl3 -0.00026 0.00012 0.00019
Tl4 -0.00031 0.00029 -0.00035
Tl5 0.00072 -0.00016 0.00027
Tl6 0.00092 -0.00135 0.00132
Tl7 0.00037 -0.00017 -0.00038

Rb6 moved by -0.00066 -0.00031 -0.01498; energy -155623.817161
N1 0.00124 0.00048 -0.00006
N2 -0.00206 -0.00192 -0.00051
N3 -0.00069 0.00237 0.00230
N4 0.00029 -0.00258 -0.00231
N5 0.00225 0.00124 -0.00324
N6 -0.00987 -0.01613 0.00202
N7 -0.00064 -0.00080 0.00051
N8 0.00496 0.00325 0.00149
N9 0.00403 0.01451 -0.01077
K1 -0.00242 -0.00196 -0.00057
K2 -0.00001 -0.00013 -0.00005
K3 0.00009 0.00011 -0.00019
K4 0.00006 0.00006 -0.00016
K5 -0.00017 -0.00027 -0.00002
K6 0.00205 0.00255 -0.00300
Rb1 0.00019 0.00000 -0.00006
Rb2 0.00006 0.00013 0.00018
Rb3 0.00006 0.00010 0.00012
Rb4 0.00003 -0.00007 0.00001
Rb5 0.00007 0.00000 -0.00009
Rb6 -0.00136 -0.00155 0.02025
Rb7 -0.00031 0.00001 -0.00037
Cs1 0.00091 0.00005 0.00033
Cs2 -0.00003 0.00041 -0.00022
Cs3 -0.00012 0.00039 0.00087
Cs4 0.00012 0.00086 -0.00031
Cs5 -0.00064 0.00004 -0.00060
Cs6 -0.00021 -0.00075 -0.00128
Cs7 0.00000 -0.00012 -0.00004
Tl1 0.00421 -0.00297 -0.00244
Tl2 -0.00014 0.00137 -0.00056
Tl3 -0.00010 0.00010 -0.00029
Tl4 0.00014 -0.00006 0.00034
Tl5 -0.00072 -0.00006 0.00004
Tl6 -0.00110 0.00161 -0.00187
Tl7 -0.00019 -0.00027 0.00056

Rb7 moved by 0.01500 -0.00004 0.00013; energy -155623.817372
N1 0.00095 0.00046 -0.00013
N2 -0.00009 0.00075 0.00025
N3 -0.00054 0.00515 0.00211
N4 0.00049 -0.00493 -0.00280
N5 0.00014 0.00004 -0.00116
N6 0.00026 0.00094 -0.00026
N7 -0.00032 -0.00039 0.00065
N8 0.00059 -0.00140 0.00117
N9 -0.00030 -0.00100 0.00030
K1 0.00003 0.00027 0.00008
K2 0.00000 -0.00007 0.00006
K3 -0.00001 0.00006 -0.00005
K4 0.00002 0.00004 -0.00007
K5 0.00048 0.00079 0.00029
K6 -0.00005 -0.00013 -0.00003
Rb1 0.00357 0.00004 -0.00012
Rb2 -0.00006 -0.00028 -0.00047
Rb3 0.00003 0.00012 0.00018
Rb4 -0.00002 -0.00009 -0.00003
Rb5 0.00001 -0.00001 -0.00007
Rb6 -0.00025 -0.00034 0.00016
Rb7 -0.00513 -0.00121 0.00065
Cs1 -0.00069 -0.00038 0.00008
Cs2 0.00040 -0.00012 0.00028
Cs3 -0.00044 0.00066 0.00011
Cs4 0.00033 0.00026 -0.00006
Cs5 0.00101 0.00038 -0.00150
Cs6 -0.00005 0.00026 0.00033
Cs7 0.00002 -0.00002 0.00010
Tl1 -0.00008 0.00005 -0.00003
Tl2 -0.00004 0.00006 0.00004
Tl3 -0.00016 0.00012 -0.00003
Tl4 -0.00011 0.00010 0.00000
Tl5 -0.00001 -0.00009 0.00016
Tl6 -0.00006 0.00010 -0.00025
Tl7 0.00010 -0.00022 0.00006

Rb7 moved by -0.01500 0.00004 -0.00013; energy -155623.817319
N1 0.00129 0.00030 -0.00043
N2 -0.00020 0.00086 0.00013
N3 -0.00106 0.00062 0.00316
N4 0.00059 -0.00142 -0.00283
N5 0.00013 -0.00002 -0.00131
N6 0.00051 0.00126 -0.00009
N7 -0.00045 -0.00073 0.00073
N8 0.00070 -0.00140 0.00131
N9 -0.00067 -0.00116 0.00048
K1 0.00002 0.00027 0.00007
K2 0.00002 -0.00006 0.00006
K3 0.00001 0.00007 -0.00004
K4 0.00000 0.00003 -0.00012
K5 -0.00081 -0.00131 -0.00038
K6 -0.00004 -0.00013 -0.00003
Rb1 -0.00319 -0.00006 0.00001
Rb2 0.00017 0.00054 0.00081
Rb3 0.00008 0.00014 0.00015
Rb4 0.00014 -0.00006 0.00003
Rb5 0.00012 0.00001 -0.00014
Rb6 -0.00025 -0.00033 0.00011
Rb7 0.00455 0.00127 -0.00140
Cs1 0.00018 0.00063 -0.00061
Cs2 0.00019 -0.00001 0.00003
Cs3 -0.00038 0.00067 0.00001
Cs4 0.00038 0.00037 -0.00040
Cs5 -0.00158 -0.00020 0.00093
Cs6 -0.00009 -0.00021 -0.00041
Cs7 0.00000 -0.00002 0.00009
Tl1 -0.00010 0.00006 0.00001
Tl2 -0.00002 0.00004 0.00012
Tl3 -0.00019 0.00011 -0.00005
Tl4 -0.00006 0.00013 -0.00001
Tl5 0.00001 -0.00013 0.00016
Tl6 -0.00008 0.00010 -0.00025
Tl7 0.00008 -0.00022 0.00012

Rb7 moved by 0.00627 0.01363 0.00017; energy -155623.817334
N1 0.00107 0.00040 -0.00028
N2 -0.00030 0.00083 0.00022
N3 -0.00061 0.00559 0.00284
N4 0.00118 -0.00479 -0.00462
N5 0.00013 -0.00011 -0.00135
N6 0.00051 0.00119 -0.00022
N7 -0.00049 -0.00079 0.00090
N8 0.00061 -0.00136 0.00133
N9 -0.00046 -0.00126 0.00054
K1 0.00002 0.00027 0.00009
K2 0.00000 -0.00005 0.00007
K3 0.00000 0.00004 -0.00004
K4 0.00000 0.00002 -0.00009
K5 0.00106 0.00206 0.00008
K6 -0.00005 -0.00013 -0.00003
Rb1 0.00166 0.00008 -0.00063
Rb2 -0.00038 0.00051 0.00122
Rb3 0.00003 0.00014 0.00019
Rb4 0.00003 -0.00008 -0.00005
Rb5 0.00006 0.00014 -0.00064
Rb6 -0.00026 -0.00035 0.00017
Rb7 -0.00346 -0.00540 0.00172
Cs1 -0.00068 0.00125 -0.00180
Cs2 0.00028 -0.00013 0.00029
Cs3 -0.00044 0.00066 0.00008
Cs4 0.00034 0.00035 -0.00019
Cs5 0.00026 0.00009 -0.00129
Cs6 0.00022 0.00070 0.00145
Cs7 0.00002 -0.00001 0.00010
Tl1 -0.00008 0.00005 0.00000
Tl2 -0.00005 0.00007 0.00006
Tl3 -0.00015 0.00012 -0.00005
Tl4 -0.00013 0.00009 -0.00003
Tl5 0.00000 -0.00007 0.00016
Tl6 -0.00006 0.00010 -0.00025
Tl7 0.00010 -0.00022 0.00007

Rb7 moved by -0.00627 -0.01363 -0.00017; energy -155623.817335
N1 0.00117 0.00036 -0.00029
N2 0.00000 0.00078 0.00016
N3 -0.00097 0.00019 0.00240
N4 -0.00011 -0.00157 -0.00103
N5 0.00014 0.00013 -0.00112
N6 0.00026 0.00101 -0.00014
N7 -0.00028 -0.00033 0.00049
N8 0.00068 -0.00144 0.00115
N9 -0.00051 -0.00091 0.00024
K1 0.00002 0.00026 0.00007
K2 0.00002 -0.00007 0.00004
K3 -0.00001 0.00010 -0.00004
K4 0.00002 0.00006 -0.00011
K5 -0.00138 -0.00261 -0.00015
K6 -0.00004 -0.00013 -0.00003
Rb1 -0.00130 -0.00008 0.00049
Rb2 0.00049 -0.00025 -0.00087
Rb3 0.00008 0.00012 0.00014
Rb4 0.00009 -0.00007 0.00006
Rb5 0.00008 -0.00015 0.00043
Rb6 -0.00024 -0.00032 0.00011
Rb7 0.00289 0.00548 -0.00242
Cs1 0.00016 -0.00099 0.00125
Cs2 0.00030 0.00001 0.00002
Cs3 -0.00038 0.00067 0.00004
Cs4 0.00036 0.00027 -0.00027
Cs5 -0.00083 0.00008 0.00074
Cs6 -0.00037 -0.00065 -0.00155
Cs7 0.00000 -0.00003 0.00010
Tl1 -0.00010 0.00007 -0.00002
Tl2 -0.00001 0.00003 0.00009
Tl3 -0.00021 0.00011 -0.00003
Tl4 -0.00004 0.00014 0.00002
Tl5 0.00000 -0.00014 0.00016
Tl6 -0.00007 0.00011 -0.00024
Tl7 0.00009 -0.00022 0.00011

Rb7 moved by 0.00066 0.00031 0.01498; energy -155623.817227
N1 0.00181 0.00131 -0.00105
N2 -0.00012 0.00067 0.00023
N3 0.00506 -0.01099 0.00061
N4 -0.00613 0.00946 0.00856
N5 0.00011 0.00002 -0.00101
N6 0.00091 0.00225 -0.00068
N7 -0.00107 -0.00125 0.00141
N8 0.00065 -0.00133 0.00109
N9 -0.00103 -0.00208 0.00102
K1 0.00002 0.00027 0.00004
K2 0.00001 -0.00005 0.00006
K3 0.00001 0.00007 -0.00003
K4 0.00001 0.00005 -0.00011
K5 0.00014 -0.00026 0.00013
K6 -0.00005 -0.00014 -0.00004
Rb1 0.00037 -0.00059 0.00035
Rb2 -0.00064 0.00157 0.00182
Rb3 0.00006 0.00013 0.00015
Rb4 0.00003 -0.00014 -0.00022
Rb5 0.00005 -0.00064 0.00122
Rb6 -0.00019 -0.00033 0.00016
Rb7 0.00061 0.00170 -0.01445
Cs1 -0.00023 -0.00085 0.00016
Cs2 -0.00011 0.00009 -0.00029
Cs3 -0.00042 0.00070 0.00004
Cs4 0.00068 0.00002 -0.00077
Cs5 -0.00031 -0.00024 0.00040
Cs6 0.00010 0.00045 0.00099
Cs7 0.00001 -0.00003 0.00010
Tl1 -0.00009 0.00008 0.00000
Tl2 -0.00003 0.00005 0.00010
Tl3 -0.00017 0.00012 -0.00005
Tl4 -0.00007 0.00011 -0.00001
Tl5 0.00001 -0.00008 0.00016
Tl6 -0.00003 0.00009 -0.00023
Tl7 0.00005 -0.00022 0.00013

Rb7 moved by -0.00066 -0.00031 -0.01498; energy -155623.817321
N1 0.00042 -0.00057 0.00050
N2 -0.00017 0.00095 0.00015
N3 -0.00667 0.01710 0.00411
N4 0.00729 -0.01599 -0.01439
N5 0.00016 0.00000 -0.00146
N6 -0.00014 -0.00006 0.00033
N7 0.00031 0.00014 -0.00003
N8 0.00064 -0.00147 0.00139
N9 0.00007 -0.00007 -0.00025
K1 0.00002 0.00026 0.00012
K2 0.00002 -0.00007 0.00006
K3 -0.00002 0.00007 -0.00006
K4 0.00001 0.00002 -0.00009
K5 -0.00049 -0.00028 -0.00023
K6 -0.00004 -0.00012 -0.00002
Rb1 0.00001 0.00058 -0.00050
Rb2 0.00074 -0.00129 -0.00146
Rb3 0.00005 0.00013 0.00018
Rb4 0.00010 0.00000 0.00023
Rb5 0.00008 0.00061 -0.00140
Rb6 -0.00031 -0.00034 0.00012
Rb7 -0.00122 -0.00182 0.01440
Cs1 -0.00029 0.00112 -0.00069
Cs2 0.00070 -0.00022 0.00061
Cs3 -0.00040 0.00063 0.00008
Cs4 0.00002 0.00061 0.00032
Cs5 -0.00027 0.00042 -0.00095
Cs6 -0.00024 -0.00041 -0.00109
Cs7 0.00001 -0.00001 0.00009
Tl1 -0.00009 0.00003 -0.00002
Tl2 -0.00002 0.00005 0.00005
Tl3 -0.00019 0.00012 -0.00004
Tl4 -0.00010 0.00012 0.00000
Tl5 -0.00001 -0.00014 0.00016
Tl6 -0.00010 0.00011 -0.00026
Tl7 0.00014 -0.00022 0.00005

Cs1 moved by 0.01500 -0.00004 0.00013; energy -155623.817146
N1 0.00303 0.00608 -0.00414
N2 0.00241 0.00176 -0.00024
N3 0.00000 0.00475 0.00495
N4 0.00162 -0.00526 -0.00558
N5 0.00023 0.00230 0.00077
N6 -0.00298 -0.01333 0.01030
N7 0.00198 -0.00010 0.00049
N8 0.00127 -0.00574 -0.00296
N9 0.01046 0.01399 -0.00199
K1 0.00001 0.00016 -0.00022
K2 0.00003 -0.00007 0.00002
K3 0.00000 0.00007 -0.00007
K4 0.00004 0.00004 -0.00015
K5 0.00045 -0.00028 -0.00025
K6 -0.00003 -0.00009 -0.00013
Rb1 0.00018 0.00004 0.00008
Rb2 0.00012 0.00014 0.00021
Rb3 0.00006 0.00014 0.00018
Rb4 0.00004 -0.00009 0.00002
Rb5 0.00005 0.00001 -0.00008
Rb6 -0.00051 -0.00032 -0.00103
Rb7 -0.00072 -0.00025 -0.00029
Cs1 -0.02087 -0.00583 -0.00111
Cs2 0.00002 -0.00029 0.00076
Cs3 -0.00005 0.00100 -0.00093
Cs4 0.00038 0.00082 0.00024
Cs5 0.00107 -0.00056 0.00057
Cs6 0.00198 0.00098 -0.00028
Cs7 0.00002 -0.00002 0.00009
Tl1 -0.00015 0.00016 0.00008
Tl2 0.00018 -0.00011 0.00034
Tl3 -0.00002 0.00013 -0.00010
Tl4 -0.00018 0.00016 -0.00002
Tl5 -0.00001 -0.00009 0.00021
Tl6 -0.00003 -0.00003 -0.00011
Tl7 -0.00010 -0.00029 0.00036

Cs1 moved by -0.01500 0.00004 -0.00013; energy -155623.817305
N1 -0.00086 -0.00540 0.00360
N2 -0.00254 -0.00019 0.00047
N3 -0.00150 0.00109 0.00036
N4 -0.00058 -0.00119 -0.00015
N5 0.00003 -0.00227 -0.00323
N6 0.00372 0.01564 -0.01087
N7 -0.00270 -0.00093 0.00085
N8 0.00006 0.00291 0.00539
N9 -0.01172 -0.01630 0.00259
K1 0.00004 0.00037 0.00038
K2 -0.00001 -0.00006 0.00009
K3 0.00000 0.00006 -0.00002
K4 -0.00002 0.00004 -0.00005
K5 -0.00080 -0.00026 0.00017
K6 -0.00006 -0.00018 0.00007
Rb1 0.00019 -0.00004 -0.00024
Rb2 -0.00001 0.00012 0.00014
Rb3 0.00005 0.00012 0.00015
Rb4 0.00008 -0.00006 -0.00001
Rb5 0.00008 -0.00002 -0.00013
Rb6 0.00002 -0.00035 0.00131
Rb7 0.00015 0.00032 -0.00041
Cs1 0.02043 0.00617 0.00119
Cs2 0.00057 0.00017 -0.00045
Cs3 -0.00077 0.00033 0.00106
Cs4 0.00031 -0.00019 -0.00071
Cs5 -0.00165 0.00071 -0.00111
Cs6 -0.00210 -0.00089 0.00017
Cs7 0.00000 -0.00002 0.00011
Tl1 -0.00003 -0.00005 -0.00010
Tl2 -0.00024 0.00021 -0.00018
Tl3 -0.00034 0.00011 0.00001
Tl4 0.00001 0.00008 0.00001
Tl5 0.00001 -0.00012 0.00011
Tl6 -0.00010 0.00023 -0.00039
Tl7 0.00028 -0.00016 -0.00018

Cs1 moved by 0.00627 0.01363 0.00017; energy -155623.817151
N1 0.01081 0.01559 -0.00963
N2 0.00053 0.00127 -0.00024
N3 0.00556 -0.00155 -0.00350
N4 -0.00647 0.00683 0.00514
N5 0.00021 0.00030 -0.00084
N6 -0.00284 -0.00476 0.00249
N7 -0.00409 0.00323 -0.00193
N8 0.00062 -0.00144 0.00130
N9 0.00851 0.00881 0.00198
K1 0.00001 0.00024 0.00001
K2 0.00002 -0.00005 0.00005
K3 -0.00001 0.00007 -0.00004
K4 0.00002 0.00004 -0.00010
K5 0.00013 -0.00015 -0.00007
K6 -0.00004 -0.00011 -0.00007
Rb1 0.00020 0.00023 0.00055
Rb2 0.00011 0.00016 0.00026
Rb3 0.00006 0.00012 0.00019
Rb4 0.00005 -0.00007 0.00000
Rb5 0.00007 -0.00002 -0.00012
Rb6 -0.00033 -0.00039 -0.00028
Rb7 -0.00090 0.00123 -0.00122
Cs1 -0.01463 -0.03179 0.00561
Cs2 -0.00034 0.00060 0.00162
Cs3 -0.00030 0.00087 -0.00015
Cs4 0.00110 0.00018 -0.00035
Cs5 0.00177 0.00026 0.00017
Cs6 0.00048 0.00033 -0.00090
Cs7 0.00001 -0.00002 0.00011
Tl1 -0.00010 0.00010 -0.00006
Tl2 0.00009 0.00000 0.00009
Tl3 -0.00019 0.00013 -0.00006
Tl4 -0.00015 0.00011 -0.00002
Tl5 0.00002 -0.00014 0.00015
Tl6 -0.00007 0.00004 -0.00024
Tl7 0.00009 -0.00025 0.00011

Cs1 moved by -0.00627 -0.01363 -0.00017; energy -155623.817089
N1 -0.00840 -0.01456 0.00890
N2 -0.00083 0.00034 0.00061
N3 -0.00709 0.00715 0.00880
N4 0.00763 -0.01332 -0.01091
N5 0.00007 -0.00032 -0.00165
N6 0.00360 0.00689 -0.00286
N7 0.00340 -0.00372 0.00281
N8 0.00067 -0.00131 0.00122
N9 -0.00959 -0.01085 -0.00129
K1 0.00004 0.00029 0.00015
K2 0.00001 -0.00007 0.00007
K3 0.00000 0.00007 -0.00005
K4 0.00000 0.00004 -0.00009
K5 -0.00047 -0.00039 -0.00003
K6 -0.00005 -0.00015 0.00001
Rb1 0.00018 -0.00023 -0.00069
Rb2 0.00001 0.00010 0.00008
Rb3 0.00006 0.00013 0.00014
Rb4 0.00007 -0.00008 0.00001
Rb5 0.00006 0.00001 -0.00009
Rb6 -0.00018 -0.00028 0.00056
Rb7 0.00035 -0.00117 0.00053
Cs1 0.01383 0.03141 -0.00531
Cs2 0.00093 -0.00075 -0.00134
Cs3 -0.00052 0.00046 0.00028
Cs4 -0.00039 0.00045 -0.00011
Cs5 -0.00239 -0.00008 -0.00073
Cs6 -0.00060 -0.00027 0.00079
Cs7 0.00001 -0.00002 0.00009
Tl1 -0.00008 0.00001 0.00004
Tl2 -0.00015 0.00010 0.00007
Tl3 -0.00016 0.00011 -0.00003
Tl4 -0.00002 0.00012 0.00001
Tl5 -0.00002 -0.00008 0.00017
Tl6 -0.00006 0.00016 -0.00025
Tl7 0.00010 -0.00019 0.00007

Cs1 moved by 0.00066 0.00031 0.01498; energy -155623.817117
N1 -0.00448 -0.00736 0.00159
N2 -0.00221 0.00059 0.00144
N3 0.00004 0.00424 0.00481
N4 -0.00049 -0.00233 -0.00324
N5 0.00022 -0.00124 -0.00261
N6 -0.00090 -0.01300 0.01193
N7 0.00385 -0.00095 0.00619
N8 -0.00004 0.00121 0.00473
N9 0.00687 0.01220 -0.00204
K1 0.00001 0.00029 0.00017
K2 0.00002 -0.00008 0.00004
K3 -0.00001 0.00007 -0.00005
K4 0.00003 0.00004 -0.00012
K5 -0.00032 -0.00029 0.00014
K6 -0.00004 -0.00012 -0.00006
Rb1 0.00036 0.00060 0.00047
Rb2 0.00006 0.00015 0.00024
Rb3 0.00006 0.00015 0.00019
Rb4 0.00004 -0.00008 0.00002
Rb5 0.00009 -0.00001 -0.00016
Rb6 -0.00058 -0.00078 -0.00049
Rb7 0.00002 -0.00180 0.00008
Cs1 -0.00210 0.00580 -0.02449
Cs2 0.00127 0.00121 0.00112
Cs3 -0.00025 0.00006 0.00106
Cs4 -0.00036 0.00171 -0.00079
Cs5 -0.00109 0.00004 -0.00024
Cs6 0.00013 -0.00025 -0.00002
Cs7 0.00000 -0.00003 0.00008
Tl1 -0.00013 0.00005 -0.00011
Tl2 0.00002 -0.00009 0.00001
Tl3 -0.00012 0.00012 -0.00004
Tl4 -0.00008 0.00013 0.00005
Tl5 0.00001 -0.00014 0.00020
Tl6 0.00000 0.00013 -0.00031
Tl7 0.00009 -0.00024 0.00017

Cs1 moved by -0.00066 -0.00031 -0.01498; energy -155623.817277
N1 0.00679 0.00812 -0.00205
N2 0.00207 0.00098 -0.00117
N3 -0.00162 0.00150 0.00041
N4 0.00157 -0.00400 -0.00239
N5 0.00003 0.00123 0.00010
N6 0.00132 0.01535 -0.01268
N7 -0.00469 0.00007 -0.00511
N8 0.00137 -0.00399 -0.00223
N9 -0.00793 -0.01438 0.00273
K1 0.00003 0.00024 -0.00001
K2 0.00000 -0.00004 0.00008
K3 0.00001 0.00006 -0.00004
K4 0.00000 0.00003 -0.00008
K5 -0.00002 -0.00025 -0.00023
K6 -0.00006 -0.00014 0.00000
Rb1 0.00003 -0.00059 -0.00061
Rb2 0.00006 0.00011 0.00012
Rb3 0.00005 0.00011 0.00014
Rb4 0.00008 -0.00007 -0.00002
Rb5 0.00004 0.00000 -0.00005
Rb6 0.00007 0.00012 0.00076
Rb7 -0.00059 0.00184 -0.00078
Cs1 0.00182 -0.00581 0.02473
Cs2 -0.00069 -0.00136 -0.00082
Cs3 -0.00056 0.00127 -0.00098
Cs4 0.00107 -0.00108 0.00033
Cs5 0.00052 0.00014 -0.00030
Cs6 -0.00028 0.00029 -0.00006
Cs7 0.00002 -0.00002 0.00011
Tl1 -0.00006 0.00006 0.00009
Tl2 -0.00007 0.00019 0.00015
Tl3 -0.00024 0.00012 -0.00005
Tl4 -0.00009 0.00010 -0.00005
Tl5 -0.00001 -0.00008 0.00012
Tl6 -0.00013 0.00007 -0.00018
Tl7 0.00010 -0.00020 0.00002

Cs2 moved by 0.01500 -0.00004 0.00013; energy -155623.817145
N1 0.00550 0.00051 0.00002
N2 -0.00181 -0.00136 -0.00209
N3 -0.00474 0.01294 0.01300
N4 0.01323 -0.01589 -0.00530
N5 0.00254 -0.00064 -0.00369
N6 -0.00125 -0.00362 0.00183
N7 0.00352 0.00806 -0.00422
N8 0.00471 0.00267 0.00485
N9 0.00432 -0.00170 -0.00386
K1 0.00059 0.00027 -0.00123
K2 0.00001 -0.00003 0.00010
K3 0.00002 0.00005 -0.00007
K4 -0.00001 0.00003 -0.00008
K5 -0.00018 -0.00021 -0.00004
K6 -0.00003 -0.00015 -0.00005
Rb1 0.00020 -0.00004 -0.00006
Rb2 0.00006 0.00013 0.00017
Rb3 0.00006 0.00012 0.00016
Rb4 0.00005 -0.00008 -0.00001
Rb5 0.00006 0.00000 -0.00010
Rb6 0.00158 -0.00185 0.00041
Rb7 -0.00017 -0.00003 -0.00076
Cs1 -0.00054 -0.00045 0.00073
Cs2 -0.03117 0.00063 0.00135
Cs3 -0.00011 0.00303 -0.00129
Cs4 0.00285 -0.00048 0.00034
Cs5 0.00111 -0.00020 -0.00085
Cs6 0.00040 -0.00024 0.00055
Cs7 0.00001 -0.00007 0.00012
Tl1 -0.00039 0.00000 0.00152
Tl2 -0.00037 -0.00102 -0.00133
Tl3 -0.00017 -0.00007 0.00000
Tl4 -0.00015 -0.00008 -0.00010
Tl5 0.00006 -0.00009 0.00022
Tl6 -0.00003 0.00006 -0.00025
Tl7 0.00026 -0.00017 0.00000

Cs2 moved by -0.01500 0.00004 -0.00013; energy -155623.817147
N1 -0.00349 -0.00008 -0.00045
N2 0.00146 0.00292 0.00244
N3 0.00313 -0.00708 -0.00760
N4 -0.01191 0.00935 -0.00018
N5 -0.00198 0.00074 0.00116
N6 0.00200 0.00581 -0.00215
N7 -0.00429 -0.00927 0.00565
N8 -0.00320 -0.00536 -0.00235
N9 -0.00530 -0.00020 0.00466
K1 -0.00054 0.00027 0.00136
K2 0.00002 -0.00009 0.00002
K3 -0.00003 0.00008 -0.00002
K4 0.00003 0.00004 -0.00011
K5 -0.00016 -0.00033 -0.00005
K6 -0.00006 -0.00011 -0.00002
Rb1 0.00018 0.00004 -0.00009
Rb2 0.00005 0.00014 0.00017
Rb3 0.00006 0.00014 0.00017
Rb4 0.00007 -0.00007 0.00002
Rb5 0.00008 -0.00001 -0.00011
Rb6 -0.00209 0.00121 -0.00015
Rb7 -0.00040 0.00008 0.00006
Cs1 0.00001 0.00069 -0.00129
Cs2 0.03139 -0.00059 -0.00159
Cs3 -0.00073 -0.00170 0.00141
Cs4 -0.00213 0.00105 -0.00079
Cs5 -0.00168 0.00035 0.00033
Cs6 -0.00056 0.00032 -0.00063
Cs7 0.00001 0.00003 0.00008
Tl1 0.00023 0.00012 -0.00151
Tl2 0.00031 0.00115 0.00152
Tl3 -0.00019 0.00031 -0.00009
Tl4 -0.00003 0.00031 0.00009
Tl5 -0.00006 -0.00013 0.00010
Tl6 -0.00010 0.00014 -0.00025
Tl7 -0.00009 -0.00027 0.00019

Cs2 moved by 0.00627 0.01363 0.00017; energy -155623.817121
N1 0.00482 0.00179 0.00164
N2 -0.00226 -0.00016 -0.00012
N3 -0.00150 0.00660 0.00645
N4 0.00159 -0.00639 -0.00562
N5 0.00131 -0.00008 -0.00311
N6 0.00553 0.01236 -0.00558
N7 0.00821 0.01192 -0.00761
N8 0.00421 0.00080 0.00254
N9 -0.00926 -0.00759 0.00802
K1 0.00033 0.00003 -0.00069
K2 0.00005 -0.00013 0.00015
K3 0.00001 0.00004 -0.00004
K4 0.00000 0.00005 -0.00006
K5 -0.00016 -0.00028 -0.00004
K6 -0.00007 -0.00013 -0.00003
Rb1 0.00019 0.00000 -0.00006
Rb2 0.00006 0.00014 0.00015
Rb3 0.00006 0.00012 0.00014
Rb4 0.00006 -0.00007 0.00001
Rb5 0.00007 -0.00001 -0.00010
Rb6 -0.00039 0.00006 -0.00015
Rb7 -0.00029 -0.00005 -0.00038
Cs1 -0.00059 0.00066 0.00133
Cs2 -0.01203 -0.02949 0.00226
Cs3 0.00149 0.00553 -0.00219
Cs4 -0.00067 -0.00044 -0.00022
Cs5 0.00034 0.00018 -0.00016
Cs6 0.00081 0.00107 -0.00082
Cs7 -0.00008 0.00000 0.00014
Tl1 -0.00017 -0.00032 -0.00091
Tl2 -0.00111 0.00337 0.00547
Tl3 -0.00014 0.00035 -0.00010
Tl4 -0.00013 0.00040 -0.00034
Tl5 -0.00035 -0.00030 0.00012
Tl6 -0.00007 0.00020 0.00011
Tl7 0.00014 -0.00024 -0.00019

Cs2 moved by -0.00627 -0.01363 -0.00017; energy -155623.817158
N1 -0.00313 -0.00147 -0.00193
N2 0.00193 0.00177 0.00052
N3 -0.00008 -0.00090 -0.00126
N4 -0.00055 0.00012 0.00000
N5 -0.00093 0.00015 0.00065
N6 -0.00477 -0.01011 0.00522
N7 -0.00910 -0.01329 0.00914
N8 -0.00277 -0.00361 -0.00013
N9 0.00813 0.00553 -0.00714
K1 -0.00029 0.00049 0.00085
K2 -0.00003 0.00000 -0.00003
K3 -0.00002 0.00009 -0.00005
K4 0.00002 0.00003 -0.00013
K5 -0.00018 -0.00026 -0.00006
K6 -0.00002 -0.00013 -0.00004
Rb1 0.00019 0.00000 -0.00009
Rb2 0.00005 0.00012 0.00020
Rb3 0.00006 0.00014 0.00019
Rb4 0.00006 -0.00008 0.00000
Rb5 0.00007 0.00000 -0.00011
Rb6 -0.00011 -0.00074 0.00043
Rb7 -0.00028 0.00010 -0.00031
Cs1 0.00007 -0.00040 -0.00186
Cs2 0.01318 0.02983 -0.00228
Cs3 -0.00228 -0.00411 0.00225
Cs4 0.00138 0.00108 -0.00024
Cs5 -0.00089 0.00000 -0.00040
Cs6 -0.00096 -0.00102 0.00074
Cs7 0.00010 -0.00004 0.00006
Tl1 -0.00001 0.00044 0.00093
Tl2 0.00111 -0.00329 -0.00542
Tl3 -0.00022 -0.00012 0.00000
Tl4 -0.00004 -0.00018 0.00033
Tl5 0.00035 0.00008 0.00020
Tl6 -0.00006 0.00000 -0.00061
Tl7 0.00005 -0.00020 0.00036

Cs2 moved by 0.00066 0.00031 0.01498; energy -155623.817183
N1 -0.00128 -0.00121 0.00239
N2 -0.00084 0.00261 0.00298
N3 -0.00296 0.01532 0.01749
N4 0.01125 -0.01756 -0.00821
N5 0.00005 0.00122 0.00153
N6 0.00024 0.00332 -0.00009
N7 -0.00266 -0.00461 0.00172
N8 0.00169 -0.00430 -0.00358
N9 -0.00203 0.00061 0.00205
K1 -0.00092 0.00033 0.00110
K2 -0.00011 -0.00013 0.00030
K3 -0.00005 0.00000 0.00017
K4 -0.00008 -0.00013 0.00014
K5 -0.00014 -0.00028 -0.00010
K6 -0.00019 -0.00021 -0.00001
Rb1 0.00022 0.00001 -0.00013
Rb2 0.00005 0.00014 0.00015
Rb3 0.00009 0.00017 0.00017
Rb4 0.00009 -0.00008 -0.00003
Rb5 0.00007 -0.00002 -0.00013
Rb6 0.00123 -0.00183 0.00049
Rb7 -0.00015 0.00012 -0.00082
Cs1 0.00033 0.00146 0.00072
Cs2 0.00052 0.00150 -0.03386
Cs3 -0.00102 -0.00081 -0.00016
Cs4 0.00025 0.00101 -0.00015
Cs5 -0.00280 -0.00034 0.00034
Cs6 0.00022 -0.00069 -0.00035
Cs7 -0.00015 0.00013 0.00023
Tl1 0.00108 -0.00092 0.01062
Tl2 -0.00170 0.00594 0.00658
Tl3 -0.00011 0.00007 0.00020
Tl4 0.00035 -0.00015 -0.00041
Tl5 -0.00026 -0.00036 0.00036
Tl6 -0.00071 -0.00006 -0.00046
Tl7 0.00046 -0.00027 -0.00122

Cs2 moved by -0.00066 -0.00031 -0.01498; energy -155623.817066
N1 0.00342 0.00181 -0.00297
N2 0.00055 -0.00099 -0.00259
N3 0.00153 -0.00939 -0.01184
N4 -0.00991 0.01097 0.00256
N5 0.00022 -0.00118 -0.00398
N6 0.00049 -0.00112 -0.00030
N7 0.00193 0.00353 -0.00037
N8 -0.00041 0.00148 0.00604
N9 0.00110 -0.00269 -0.00129
K1 0.00098 0.00020 -0.00096
K2 0.00013 0.00001 -0.00018
K3 0.00005 0.00013 -0.00026
K4 0.00010 0.00021 -0.00033
K5 -0.00020 -0.00026 0.00001
K6 0.00010 -0.00004 -0.00005
Rb1 0.00016 -0.00001 -0.00001
Rb2 0.00007 0.00013 0.00020
Rb3 0.00003 0.00009 0.00017
Rb4 0.00003 -0.00007 0.00003
Rb5 0.00007 0.00001 -0.00008
Rb6 -0.00175 0.00117 -0.00020
Rb7 -0.00042 -0.00006 0.00012
Cs1 -0.00084 -0.00119 -0.00125
Cs2 -0.00026 -0.00140 0.03450
Cs3 0.00019 0.00214 0.00031
Cs4 0.00044 -0.00038 -0.00029
Cs5 0.00222 0.00051 -0.00089
Cs6 -0.00036 0.00074 0.00026
Cs7 0.00017 -0.00018 -0.00003
Tl1 -0.00130 0.00112 -0.01110
Tl2 0.00170 -0.00604 -0.00662
Tl3 -0.00026 0.00016 -0.00031
Tl4 -0.00053 0.00037 0.00040
Tl5 0.00026 0.00014 -0.00006
Tl6 0.00059 0.00026 -0.00005
Tl7 -0.00028 -0.00017 0.00142

Cs3 moved by 0.01500 -0.00004 0.00013; energy -155623.817151
N1 0.00278 0.00224 -0.00119
N2 0.00122 0.00020 0.00037
N3 -0.00145 0.00316 0.00264
N4 0.00129 -0.00323 -0.00256
N5 0.00086 0.00091 -0.00189
N6 -0.00148 -0.00489 0.00307
N7 -0.00147 -0.00209 0.00161
N8 0.00605 -0.01008 0.00821
N9 0.00155 0.00481 -0.00255
K1 0.00020 -0.00054 -0.00074
K2 0.00004 0.00004 0.00006
K3 0.00007 0.00003 -0.00012
K4 0.00010 0.00009 -0.00029
K5 -0.00017 -0.00027 -0.00009
K6 0.00084 -0.00046 0.00132
Rb1 0.00019 0.00000 -0.00010
Rb2 0.00005 0.00012 0.00017
Rb3 0.00005 0.00013 0.00008
Rb4 0.00004 -0.00008 0.00001
Rb5 0.00008 0.00000 -0.00008
Rb6 0.00533 -0.00074 -0.00039
Rb7 -0.00031 0.00001 -0.00036
Cs1 0.00009 0.00008 -0.00012
Cs2 0.00061 0.00184 -0.00049
Cs3 -0.02545 0.01304 0.00119
Cs4 0.00500 -0.00719 -0.00364
Cs5 -0.00016 -0.00054 0.00005
Cs6 0.00049 0.00052 0.00081
Cs7 0.00004 -0.00019 -0.00018
Tl1 0.00072 0.00048 0.00047
Tl2 0.00117 0.00205 -0.00101
Tl3 0.00003 0.00017 -0.00026
Tl4 0.00009 0.00030 0.00007
Tl5 0.00013 -0.00058 0.00050
Tl6 0.00151 0.00086 -0.00455
Tl7 -0.00015 -0.00021 -0.00004

Cs3 moved by -0.01500 0.00004 -0.00013; energy -155623.817236
N1 -0.00059 -0.00156 0.00067
N2 -0.00148 0.00134 0.00004
N3 -0.00015 0.00267 0.00263
N4 -0.00021 -0.00318 -0.00313
N5 -0.00054 -0.00093 -0.00054
N6 0.00213 0.00716 -0.00337
N7 0.00073 0.00104 -0.00028
N8 -0.00470 0.00707 -0.00556
N9 -0.00254 -0.00705 0.00335
K1 -0.00016 0.00107 0.00090
K2 -0.00002 -0.00016 0.00006
K3 -0.00008 0.00010 0.00003
K4 -0.00008 -0.00001 0.00009
K5 -0.00017 -0.00027 -0.00001
K6 -0.00094 0.00021 -0.00140
Rb1 0.00018 0.00000 -0.00005
Rb2 0.00006 0.00014 0.00017
Rb3 0.00006 0.00013 0.00025
Rb4 0.00008 -0.00007 -0.00001
Rb5 0.00005 -0.00001 -0.00013
Rb6 -0.00581 0.00004 0.00067
Rb7 -0.00025 0.00004 -0.00034
Cs1 -0.00061 0.00017 -0.00043
Cs2 0.00000 -0.00197 0.00082
Cs3 0.02463 -0.01157 -0.00136
Cs4 -0.00438 0.00801 0.00327
Cs5 -0.00042 0.00071 -0.00060
Cs6 -0.00063 -0.00046 -0.00089
Cs7 -0.00002 0.00015 0.00038
Tl1 -0.00091 -0.00038 -0.00050
Tl2 -0.00116 -0.00188 0.00111
Tl3 -0.00039 0.00008 0.00017
Tl4 -0.00025 -0.00006 -0.00008
Tl5 -0.00013 0.00036 -0.00017
Tl6 -0.00164 -0.00066 0.00398
Tl7 0.00033 -0.00027 0.00025

Cs3 moved by 0.00627 0.01363 0.00017; energy -155623.817232
N1 0.00510 0.00634 -0.00423
N2 0.00094 0.00180 0.00215
N3 -0.00001 0.00143 0.00177
N4 0.00002 -0.00210 -0.00174
N5 0.00043 0.00185 0.00076
N6 -0.00220 -0.00403 0.00247
N7 -0.00463 -0.00591 0.00487
N8 -0.00414 0.00068 -0.00578
N9 0.00243 0.00547 -0.00253
K1 -0.00049 0.00141 0.00116
K2 0.00006 0.00011 0.00017
K3 0.00008 0.00008 -0.00007
K4 0.00000 0.00010 -0.00014
K5 -0.00017 -0.00028 -0.00003
K6 0.00013 -0.00052 0.00033
Rb1 0.00019 0.00000 -0.00008
Rb2 0.00005 0.00012 0.00016
Rb3 0.00004 0.00015 0.00017
Rb4 0.00006 -0.00009 0.00001
Rb5 0.00007 0.00000 -0.00009
Rb6 0.00140 -0.00111 0.00020
Rb7 -0.00030 0.00002 -0.00032
Cs1 0.00020 0.00019 -0.00077
Cs2 0.00257 0.00452 -0.00160
Cs3 0.00017 -0.02075 0.00920
Cs4 -0.00470 0.00337 0.00174
Cs5 -0.00039 -0.00004 -0.00046
Cs6 -0.00015 -0.00008 0.00065
Cs7 0.00009 -0.00025 -0.00006
Tl1 0.00095 0.00143 0.00070
Tl2 0.00193 0.00191 -0.00126
Tl3 -0.00041 0.00022 -0.00002
Tl4 0.00012 0.00015 -0.00031
Tl5 0.00006 0.00008 -0.00015
Tl6 0.00109 0.00000 -0.00307
Tl7 -0.00058 0.00372 -0.00383

Cs3 moved by -0.00627 -0.01363 -0.00017; energy -155623.817244
N1 -0.00284 -0.00556 0.00368
N2 -0.00124 -0.00022 -0.00181
N3 -0.00161 0.00440 0.00350
N4 0.00108 -0.00430 -0.00395
N5 -0.00009 -0.00193 -0.00321
N6 0.00291 0.00623 -0.00278
N7 0.00385 0.00482 -0.00346
N8 0.00550 -0.00345 0.00834
N9 -0.00338 -0.00763 0.00330
K1 0.00055 -0.00088 -0.00101
K2 -0.00003 -0.00023 -0.00005
K3 -0.00008 0.00006 -0.00002
K4 0.00002 -0.00002 -0.00006
K5 -0.00017 -0.00026 -0.00007
K6 -0.00022 0.00026 -0.00039
Rb1 0.00019 0.00000 -0.00007
Rb2 0.00006 0.00014 0.00019
Rb3 0.00007 0.00011 0.00016
Rb4 0.00006 -0.00006 -0.00001
Rb5 0.00006 -0.00001 -0.00012
Rb6 -0.00194 0.00045 0.00008
Rb7 -0.00027 0.00003 -0.00038
Cs1 -0.00070 0.00007 0.00023
Cs2 -0.00202 -0.00474 0.00199
Cs3 -0.00101 0.02211 -0.00902
Cs4 0.00535 -0.00276 -0.00219
Cs5 -0.00018 0.00021 -0.00009
Cs6 0.00000 0.00012 -0.00074
Cs7 -0.00007 0.00020 0.00025
Tl1 -0.00117 -0.00138 -0.00077
Tl2 -0.00190 -0.00174 0.00134
Tl3 0.00006 0.00002 -0.00008
Tl4 -0.00029 0.00009 0.00029
Tl5 -0.00006 -0.00030 0.00046
Tl6 -0.00124 0.00019 0.00258
Tl7 0.00075 -0.00406 0.00388

Cs3 moved by 0.00066 0.00031 0.01498; energy -155623.817282
N1 0.00679 0.00979 -0.00567
N2 0.00067 0.00245 0.00489
N3 -0.00103 0.00400 0.00337
N4 0.00080 -0.00423 -0.00372
N5 -0.00114 0.00315 0.00137
N6 0.00251 0.00537 -0.00229
N7 -0.00562 -0.00959 0.00742
N8 0.00726 -0.01372 0.00103
N9 -0.00235 -0.00552 0.00308
K1 -0.00079 0.00165 0.00024
K2 0.00009 0.00015 0.00075
K3 -0.00006 0.00007 0.00015
K4 -0.00004 -0.00003 0.00011
K5 -0.00017 -0.00026 -0.00009
K6 0.00121 -0.00068 0.00140
Rb1 0.00018 -0.00001 -0.00011
Rb2 0.00006 0.00014 0.00016
Rb3 0.00008 0.00016 0.00023
Rb4 0.00009 -0.00007 -0.00001
Rb5 0.00006 -0.00001 -0.00013
Rb6 0.00018 0.00013 -0.00071
Rb7 -0.00023 0.00002 -0.00037
Cs1 -0.00124 0.00034 0.00080
Cs2 -0.00099 -0.00171 -0.00006
Cs3 0.00007 0.01025 -0.02385
Cs4 -0.00208 0.00272 -0.00058
Cs5 0.00022 -0.00021 -0.00019
Cs6 0.00040 0.00064 0.00083
Cs7 -0.00021 0.00017 0.00054
Tl1 0.00031 0.00094 0.00132
Tl2 -0.00136 -0.00072 0.00046
Tl3 0.00005 0.00009 0.00032
Tl4 0.00015 0.00035 -0.00001
Tl5 0.00000 0.00038 0.00004
Tl6 -0.00412 -0.00170 0.00660
Tl7 0.00027 -0.00453 0.00269

Cs3 moved by -0.00066 -0.00031 -0.01498; energy -155623.817126
N1 -0.00452 -0.00896 0.00509
N2 -0.00082 -0.00097 -0.00432
N3 -0.00058 0.00183 0.00190
N4 0.00029 -0.00217 -0.00196
N5 0.00139 -0.00307 -0.00380
N6 -0.00183 -0.00321 0.00200
N7 0.00482 0.00848 -0.00588
N8 -0.00584 0.01073 0.00146
N9 0.00140 0.00339 -0.00232
K1 0.00084 -0.00113 -0.00008
K2 -0.00007 -0.00028 -0.00065
K3 0.00006 0.00007 -0.00024
K4 0.00006 0.00010 -0.00031
K5 -0.00017 -0.00028 -0.00001
K6 -0.00132 0.00042 -0.00147
Rb1 0.00020 0.00001 -0.00004
Rb2 0.00005 0.00012 0.00019
Rb3 0.00003 0.00010 0.00010
Rb4 0.00004 -0.00008 0.00002
Rb5 0.00008 0.00000 -0.00008
Rb6 -0.00068 -0.00079 0.00099
Rb7 -0.00034 0.00003 -0.00032
Cs1 0.00072 -0.00009 -0.00131
Cs2 0.00158 0.00158 0.00034
Cs3 -0.00123 -0.00888 0.02396
Cs4 0.00279 -0.00210 0.00007
Cs5 -0.00079 0.00038 -0.00035
Cs6 -0.00054 -0.00059 -0.00091
Cs7 0.00023 -0.00021 -0.00034
Tl1 -0.00051 -0.00085 -0.00139
Tl2 0.00130 0.00081 -0.00030
Tl3 -0.00041 0.00016 -0.00042
Tl4 -0.00032 -0.00012 -0.00001
Tl5 0.00000 -0.00059 0.00029
Tl6 0.00417 0.00193 -0.00735
Tl7 -0.00009 0.00420 -0.00257

Cs4 moved by 0.01500 -0.00004 0.00013; energy -155623.817184
N1 0.01472 0.01614 -0.00497
N2 -0.00086 0.00115 0.00109
N3 0.00334 -0.00392 -0.00288
N4 0.00015 0.00159 -0.00138
N5 0.00101 -0.00271 -0.00096
N6 0.00360 0.00079 0.00167
N7 -0.00346 -0.01877 0.01276
N8 0.00116 -0.00243 0.00054
N9 -0.00095 0.00268 -0.00186
K1 -0.00047 -0.00017 0.00071
K2 0.00000 -0.00011 0.00008
K3 -0.00005 0.00008 -0.00007
K4 -0.00001 0.00006 -0.00016
K5 -0.00015 -0.00032 0.00000
K6 -0.00016 -0.00003 0.00030
Rb1 0.00016 0.00001 -0.00007
Rb2 0.00005 0.00014 0.00017
Rb3 0.00006 0.00014 0.00014
Rb4 0.00006 -0.00007 0.00002
Rb5 0.00007 -0.00001 -0.00010
Rb6 -0.00003 0.00149 0.00031
Rb7 -0.00031 0.00002 -0.00002
Cs1 -0.00021 0.00094 -0.00101
Cs2 0.00278 -0.00232 0.00000
Cs3 0.00433 -0.00709 -0.00248
Cs4 -0.02832 0.00925 -0.00171
Cs5 0.00022 0.00117 0.00059
Cs6 0.00056 0.00181 -0.00218
Cs7 0.00004 -0.00002 0.00015
Tl1 -0.00026 0.00026 0.00007
Tl2 0.00291 0.00040 0.00198
Tl3 -0.00048 0.00013 -0.00023
Tl4 0.00009 0.00008 0.00023
Tl5 0.00007 -0.00013 0.00025
Tl6 -0.00016 -0.00013 -0.00022
Tl7 0.00052 -0.00008 -0.00076

Cs4 moved by -0.01500 0.00004 -0.00013; energy -155623.817153
N1 -0.01206 -0.01526 0.00450
N2 0.00057 0.00048 -0.00069
N3 -0.00490 0.00974 0.00816
N4 0.00081 -0.00791 -0.00415
N5 -0.00070 0.00271 -0.00151
N6 -0.00280 0.00139 -0.00200
N7 0.00281 0.01741 -0.01108
N8 0.00014 -0.00038 0.00192
N9 0.00000 -0.00477 0.00259
K1 0.00051 0.00069 -0.00055
K2 0.00002 -0.00001 0.00003
K3 0.00004 0.00005 -0.00002
K4 0.00003 0.00002 -0.00004
K5 -0.00019 -0.00022 -0.00009
K6 0.00008 -0.00022 -0.00036
Rb1 0.00021 -0.00002 -0.00007
Rb2 0.00006 0.00013 0.00018
Rb3 0.00006 0.00012 0.00019
Rb4 0.00006 -0.00008 -0.00001
Rb5 0.00007 0.00000 -0.00011
Rb6 -0.00047 -0.00215 -0.00005
Rb7 -0.00026 0.00003 -0.00067
Cs1 -0.00031 -0.00067 0.00048
Cs2 -0.00220 0.00221 0.00033
Cs3 -0.00504 0.00821 0.00252
Cs4 0.02855 -0.00841 0.00084
Cs5 -0.00080 -0.00100 -0.00113
Cs6 -0.00073 -0.00176 0.00213
Cs7 -0.00002 -0.00003 0.00005
Tl1 0.00007 -0.00014 -0.00008
Tl2 -0.00310 -0.00030 -0.00191
Tl3 0.00013 0.00010 0.00015
Tl4 -0.00026 0.00015 -0.00024
Tl5 -0.00008 -0.00009 0.00007
Tl6 0.00003 0.00034 -0.00028
Tl7 -0.00032 -0.00035 0.00091

Cs4 moved by 0.00627 0.01363 0.00017; energy -155623.817045
N1 0.00987 0.00513 -0.00163
N2 -0.00006 -0.00252 -0.00380
N3 -0.00267 0.00593 0.00671
N4 0.00128 -0.00391 -0.00513
N5 -0.00160 0.00764 -0.00678
N6 -0.00171 -0.00126 0.00030
N7 -0.00410 -0.00344 0.00369
N8 0.00033 0.00631 0.00963
N9 0.00365 0.01240 -0.00522
K1 -0.00063 0.00086 -0.00203
K2 -0.00002 -0.00016 -0.00001
K3 -0.00004 0.00009 -0.00018
K4 0.00004 0.00010 -0.00026
K5 -0.00017 -0.00030 -0.00011
K6 -0.00003 -0.00001 0.00062
Rb1 0.00018 0.00002 -0.00011
Rb2 0.00006 0.00013 0.00018
Rb3 0.00005 0.00011 0.00014
Rb4 0.00004 -0.00008 0.00004
Rb5 0.00007 0.00000 -0.00008
Rb6 0.00110 0.00293 -0.00040
Rb7 -0.00034 0.00009 -0.00048
Cs1 0.00022 0.00010 0.00068
Cs2 0.00064 -0.00146 0.00076
Cs3 -0.00537 0.00372 0.00138
Cs4 -0.00351 -0.03563 -0.00081
Cs5 0.00006 0.00063 0.00253
Cs6 0.00105 0.00180 -0.00130
Cs7 0.00005 -0.00006 0.00004
Tl1 -0.00013 0.00026 0.00026
Tl2 0.00184 0.00005 0.00127
Tl3 -0.00038 0.00024 -0.00003
Tl4 -0.00007 0.00027 0.00037
Tl5 0.00003 -0.00012 0.00007
Tl6 0.00000 0.00000 -0.00012
Tl7 0.00027 0.00014 -0.00021

Cs4 moved by -0.00627 -0.01363 -0.00017; energy -155623.817199
N1 -0.00767 -0.00458 0.00110
N2 -0.00022 0.00414 0.00422
N3 0.00109 -0.00019 -0.00150
N4 -0.00021 -0.00246 -0.00052
N5 0.00171 -0.00708 0.00418
N6 0.00249 0.00287 -0.00053
N7 0.00338 0.00248 -0.00234
N8 0.00094 -0.00902 -0.00717
N9 -0.00473 -0.01483 0.00617
K1 0.00066 -0.00034 0.00218
K2 0.00004 0.00003 0.00013
K3 0.00004 0.00004 0.00009
K4 -0.00001 -0.00003 0.00006
K5 -0.00018 -0.00024 0.00001
K6 -0.00006 -0.00025 -0.00069
Rb1 0.00019 -0.00002 -0.00004
Rb2 0.00005 0.00013 0.00017
Rb3 0.00006 0.00015 0.00019
Rb4 0.00008 -0.00007 -0.00004
Rb5 0.00006 -0.00001 -0.00013
Rb6 -0.00160 -0.00360 0.00067
Rb7 -0.00023 -0.00003 -0.00021
Cs1 -0.00073 0.00015 -0.00121
Cs2 -0.00004 0.00133 -0.00046
Cs3 0.00460 -0.00238 -0.00127
Cs4 0.00443 0.03659 0.00013
Cs5 -0.00060 -0.00043 -0.00302
Cs6 -0.00120 -0.00177 0.00124
Cs7 -0.00003 0.00002 0.00016
Tl1 -0.00006 -0.00014 -0.00028
Tl2 -0.00192 0.00006 -0.00111
Tl3 0.00004 0.00001 -0.00007
Tl4 -0.00011 -0.00003 -0.00038
Tl5 -0.00003 -0.00010 0.00026
Tl6 -0.00013 0.00020 -0.00038
Tl7 -0.00010 -0.00059 0.00039

Cs4 moved by 0.00066 0.00031 0.01498; energy -155623.817286
N1 0.00625 0.00780 -0.00341
N2 -0.00004 0.00250 0.00256
N3 -0.00611 0.01066 0.00759
N4 0.00186 -0.00708 0.00183
N5 0.00011 0.00017 -0.00084
N6 0.00171 -0.00122 0.00694
N7 0.00196 -0.01137 0.01104
N8 0.00074 -0.00301 -0.00145
N9 -0.00167 -0.00265 -0.00171
K1 0.00053 -0.00183 0.00281
K2 -0.00007 -0.00009 0.00026
K3 0.00008 0.00003 0.00017
K4 -0.00007 -0.00004 0.00009
K5 -0.00013 -0.00026 -0.00003
K6 0.00009 0.00038 0.00137
Rb1 0.00014 0.00000 -0.00007
Rb2 0.00006 0.00013 0.00016
Rb3 0.00006 0.00016 0.00017
Rb4 0.00008 -0.00007 -0.00003
Rb5 0.00007 -0.00002 -0.00013
Rb6 -0.00007 0.00031 0.00020
Rb7 -0.00011 0.00000 -0.00089
Cs1 0.00026 -0.00020 -0.00084
Cs2 0.00096 -0.00043 0.00022
Cs3 -0.00380 0.00422 -0.00022
Cs4 -0.00176 0.00010 -0.02833
Cs5 0.00015 0.00209 0.00138
Cs6 -0.00296 -0.00059 0.00039
Cs7 -0.00005 0.00009 0.00027
Tl1 -0.00013 -0.00006 -0.00040
Tl2 0.00184 0.00042 0.00131
Tl3 0.00010 0.00018 -0.00031
Tl4 0.00004 0.00006 0.00033
Tl5 0.00024 -0.00010 0.00022
Tl6 -0.00013 -0.00011 -0.00065
Tl7 -0.00021 -0.00015 0.00001

Cs4 moved by -0.00066 -0.00031 -0.01498; energy -155623.817058
N1 -0.00399 -0.00708 0.00286
N2 -0.00025 -0.00086 -0.00214
N3 0.00441 -0.00472 -0.00232
N4 -0.00097 0.00082 -0.00705
N5 0.00017 -0.00022 -0.00161
N6 -0.00089 0.00330 -0.00725
N7 -0.00245 0.01017 -0.00948
N8 0.00056 0.00018 0.00387
N9 0.00067 0.00053 0.00245
K1 -0.00049 0.00240 -0.00269
K2 0.00010 -0.00004 -0.00015
K3 -0.00008 0.00010 -0.00025
K4 0.00009 0.00012 -0.00029
K5 -0.00021 -0.00028 -0.00007
K6 -0.00018 -0.00066 -0.00146
Rb1 0.00023 0.00000 -0.00008
Rb2 0.00006 0.00014 0.00019
Rb3 0.00005 0.00010 0.00016
Rb4 0.00004 -0.00008 0.00004
Rb5 0.00007 0.00001 -0.00008
Rb6 -0.00044 -0.00099 0.00009
Rb7 -0.00046 0.00006 0.00019
Cs1 -0.00073 0.00044 0.00032
Cs2 -0.00035 0.00029 0.00010
Cs3 0.00298 -0.00288 0.00039
Cs4 0.00246 0.00052 0.02723
Cs5 -0.00070 -0.00186 -0.00188
Cs6 0.00276 0.00062 -0.00047
Cs7 0.00007 -0.00013 -0.00008
Tl1 -0.00006 0.00018 0.00038
Tl2 -0.00198 -0.00032 -0.00119
Tl3 -0.00044 0.00006 0.00021
Tl4 -0.00021 0.00018 -0.00034
Tl5 -0.00025 -0.00012 0.00010
Tl6 0.00000 0.00031 0.00016
Tl7 0.00044 -0.00029 0.00012

Cs5 moved by 0.01500 -0.00004 0.00013; energy -155623.817116
N1 0.00766 0.00250 -0.00624
N2 0.00172 -0.00170 -0.00035
N3 0.00902 -0.01238 -0.00984
N4 0.00156 0.01591 0.01305
N5 -0.00055 -0.00056 -0.00329
N6 0.00290 0.00929 -0.00371
N7 -0.00361 -0.00648 0.00395
N8 0.00229 -0.00064 0.00598
N9 0.00237 -0.00569 0.00122
K1 0.00002 0.00036 0.00040
K2 0.00000 -0.00008 0.00006
K3 0.00000 0.00007 -0.00002
K4 -0.00001 0.00004 -0.00009
K5 -0.00035 -0.00032 -0.00007
K6 -0.00005 -0.00014 -0.00002
Rb1 0.00014 -0.00001 -0.00006
Rb2 0.00000 0.00012 0.00015
Rb3 0.00006 0.00013 0.00016
Rb4 0.00007 -0.00007 0.00001
Rb5 0.00005 -0.00001 -0.00008
Rb6 -0.00048 -0.00025 0.00051
Rb7 0.00100 0.00003 -0.00041
Cs1 0.00112 0.00180 -0.00118
Cs2 0.00171 -0.00001 -0.00241
Cs3 -0.00028 0.00048 0.00056
Cs4 0.00087 0.00046 0.00018
Cs5 -0.02614 -0.00197 0.00177
Cs6 -0.00072 -0.00118 -0.00042
Cs7 -0.00001 -0.00003 0.00010
Tl1 -0.00013 -0.00004 0.00009
Tl2 -0.00010 0.00012 0.00024
Tl3 -0.00014 0.00016 -0.00010
Tl4 -0.00002 0.00018 -0.00005
Tl5 -0.00005 -0.00010 0.00015
Tl6 -0.00006 0.00017 -0.00024
Tl7 0.00013 -0.00017 0.00002

Cs5 moved by -0.01500 0.00004 -0.00013; energy -155623.817250
N1 -0.00551 -0.00193 0.00565
N2 -0.00210 0.00339 0.00064
N3 -0.01113 0.01843 0.01532
N4 -0.00080 -0.02276 -0.01909
N5 0.00082 0.00058 0.00083
N6 -0.00216 -0.00708 0.00334
N7 0.00294 0.00538 -0.00261
N8 -0.00104 -0.00211 -0.00356
N9 -0.00318 0.00374 -0.00056
K1 0.00002 0.00017 -0.00024
K2 0.00002 -0.00005 0.00006
K3 -0.00001 0.00007 -0.00007
K4 0.00003 0.00003 -0.00011
K5 0.00001 -0.00022 -0.00003
K6 -0.00004 -0.00012 -0.00004
Rb1 0.00024 0.00001 -0.00009
Rb2 0.00012 0.00014 0.00019
Rb3 0.00005 0.00013 0.00017
Rb4 0.00005 -0.00008 -0.00001
Rb5 0.00008 0.00001 -0.00013
Rb6 -0.00002 -0.00042 -0.00023
Rb7 -0.00157 0.00002 -0.00027
Cs1 -0.00164 -0.00154 0.00062
Cs2 -0.00112 -0.00012 0.00273
Cs3 -0.00054 0.00085 -0.00044
Cs4 -0.00015 0.00017 -0.00063
Cs5 0.02638 0.00220 -0.00185
Cs6 0.00058 0.00125 0.00033
Cs7 0.00002 -0.00001 0.00009
Tl1 -0.00006 0.00016 -0.00011
Tl2 0.00005 -0.00002 -0.00009
Tl3 -0.00021 0.00007 0.00001
Tl4 -0.00015 0.00006 0.00004
Tl5 0.00005 -0.00012 0.00018
Tl6 -0.00007 0.00003 -0.00025
Tl7 0.00005 -0.00027 0.00016

Cs5 moved by 0.00627 0.01363 0.00017; energy -155623.817164
N1 -0.00485 -0.00719 0.00605
N2 -0.00036 0.00328 0.00098
N3 0.00166 -0.00490 -0.00590
N4 0.00518 0.00989 0.00905
N5 -0.00016 0.00181 0.00068
N6 0.00667 0.01497 -0.00898
N7 0.00539 0.01131 -0.00422
N8 0.00025 -0.00442 -0.00255
N9 -0.00251 -0.00772 0.00627
K1 0.00003 0.00023 -0.00002
K2 0.00001 -0.00009 0.00006
K3 0.00000 0.00007 -0.00003
K4 0.00001 0.00004 -0.00010
K5 -0.00033 0.00014 0.00087
K6 -0.00005 -0.00014 -0.00001
Rb1 0.00014 0.00009 -0.00041
Rb2 0.00003 0.00011 0.00010
Rb3 0.00005 0.00014 0.00014
Rb4 0.00007 -0.00009 -0.00001
Rb5 0.00006 0.00001 -0.00009
Rb6 0.00034 0.00000 0.00030
Rb7 0.00051 -0.00009 -0.00067
Cs1 -0.00024 0.00126 -0.00068
Cs2 0.00064 0.00018 -0.00130
Cs3 -0.00092 0.00072 0.00002
Cs4 0.00154 0.00045 0.00168
Cs5 -0.01314 -0.02136 -0.00094
Cs6 0.00041 0.00119 -0.00039
Cs7 0.00000 -0.00003 0.00009
Tl1 -0.00008 0.00000 0.00000
Tl2 -0.00023 0.00006 0.00009
Tl3 -0.00011 0.00011 -0.00007
Tl4 -0.00005 0.00015 0.00003
Tl5 -0.00004 -0.00008 0.00016
Tl6 -0.00007 0.00011 -0.00026
Tl7 0.00016 -0.00019 0.00004

Cs5 moved by -0.00627 -0.01363 -0.00017; energy -155623.817223
N1 0.00701 0.00785 -0.00663
N2 0.00005 -0.00167 -0.00064
N3 -0.00330 0.01067 0.01119
N4 -0.00446 -0.01635 -0.01487
N5 0.00042 -0.00178 -0.00316
N6 -0.00583 -0.01258 0.00851
N7 -0.00604 -0.01258 0.00555
N8 0.00104 0.00161 0.00506
N9 0.00179 0.00579 -0.00566
K1 0.00001 0.00030 0.00018
K2 0.00002 -0.00004 0.00006
K3 -0.00001 0.00006 -0.00006
K4 0.00001 0.00003 -0.00010
K5 -0.00001 -0.00068 -0.00096
K6 -0.00004 -0.00012 -0.00006
Rb1 0.00024 -0.00009 0.00026
Rb2 0.00008 0.00015 0.00024
Rb3 0.00006 0.00012 0.00019
Rb4 0.00006 -0.00006 0.00001
Rb5 0.00007 -0.00001 -0.00012
Rb6 -0.00084 -0.00066 -0.00002
Rb7 -0.00108 0.00014 -0.00001
Cs1 -0.00026 -0.00100 0.00012
Cs2 -0.00005 -0.00029 0.00161
Cs3 0.00010 0.00060 0.00010
Cs4 -0.00085 0.00017 -0.00220
Cs5 0.01266 0.02149 0.00094
Cs6 -0.00058 -0.00113 0.00029
Cs7 0.00002 -0.00002 0.00011
Tl1 -0.00011 0.00011 -0.00002
Tl2 0.00017 0.00005 0.00006
Tl3 -0.00025 0.00013 -0.00002
Tl4 -0.00012 0.00008 -0.00004
Tl5 0.00004 -0.00014 0.00016
Tl6 -0.00006 0.00010 -0.00024
Tl7 0.00003 -0.00025 0.00015

Cs5 moved by 0.00066 0.00031 0.01498; energy -155623.817222
N1 -0.00367 -0.00060 0.00594
N2 0.00121 -0.00104 0.00111
N3 -0.00252 0.00387 0.00274
N4 0.00410 -0.00213 -0.00035
N5 -0.00141 0.00207 -0.00171
N6 -0.00217 -0.00612 0.00257
N7 0.00206 0.00424 -0.00208
N8 0.00324 -0.00416 0.00305
N9 -0.00079 0.00274 0.00248
K1 0.00001 0.00035 0.00039
K2 0.00001 -0.00006 0.00007
K3 0.00001 0.00006 -0.00001
K4 0.00001 0.00002 -0.00007
K5 -0.00019 0.00088 0.00148
K6 -0.00005 -0.00014 -0.00004
Rb1 0.00032 -0.00049 0.00070
Rb2 0.00002 0.00009 -0.00006
Rb3 0.00006 0.00013 0.00018
Rb4 0.00007 -0.00008 -0.00006
Rb5 0.00008 0.00001 -0.00011
Rb6 -0.00067 -0.00101 0.00051
Rb7 -0.00145 -0.00055 0.00039
Cs1 0.00063 0.00032 -0.00031
Cs2 -0.00024 0.00035 0.00066
Cs3 -0.00009 0.00030 0.00015
Cs4 0.00123 0.00293 0.00134
Cs5 0.00046 -0.00219 -0.01786
Cs6 0.00022 0.00023 -0.00058
Cs7 0.00000 -0.00003 0.00009
Tl1 -0.00011 -0.00001 -0.00010
Tl2 -0.00018 0.00004 -0.00006
Tl3 -0.00022 0.00007 -0.00010
Tl4 -0.00004 0.00007 -0.00005
Tl5 0.00002 -0.00011 0.00011
Tl6 -0.00008 0.00017 -0.00038
Tl7 0.00013 -0.00023 -0.00005

Cs5 moved by -0.00066 -0.00031 -0.01498; energy -155623.817272
N1 0.00590 0.00111 -0.00651
N2 -0.00156 0.00268 -0.00081
N3 0.00096 0.00187 0.00248
N4 -0.00306 -0.00418 -0.00527
N5 0.00172 -0.00211 -0.00077
N6 0.00295 0.00836 -0.00288
N7 -0.00274 -0.00530 0.00342
N8 -0.00205 0.00150 -0.00057
N9 -0.00007 -0.00482 -0.00186
K1 0.00003 0.00018 -0.00024
K2 0.00002 -0.00007 0.00004
K3 -0.00002 0.00007 -0.00008
K4 0.00002 0.00005 -0.00012
K5 -0.00015 -0.00139 -0.00155
K6 -0.00004 -0.00012 -0.00002
Rb1 0.00006 0.00048 -0.00083
Rb2 0.00009 0.00018 0.00040
Rb3 0.00005 0.00012 0.00015
Rb4 0.00005 -0.00007 0.00007
Rb5 0.00005 -0.00001 -0.00010
Rb6 0.00018 0.00036 -0.00025
Rb7 0.00086 0.00059 -0.00108
Cs1 -0.00115 -0.00006 -0.00022
Cs2 0.00083 -0.00046 -0.00035
Cs3 -0.00073 0.00103 -0.00003
Cs4 -0.00056 -0.00236 -0.00186
Cs5 -0.00104 0.00234 0.01755
Cs6 -0.00038 -0.00019 0.00051
Cs7 0.00001 -0.00002 0.00010
Tl1 -0.00008 0.00013 0.00009
Tl2 0.00013 0.00006 0.00023
Tl3 -0.00013 0.00017 0.00000
Tl4 -0.00013 0.00016 0.00003
Tl5 -0.00002 -0.00011 0.00021
Tl6 -0.00005 0.00003 -0.00011
Tl7 0.00005 -0.00021 0.00025

Cs6 moved by 0.01500 -0.00004 0.00013; energy -155623.817328
N1 -0.00523 -0.01985 0.01000
N2 0.00279 0.00397 0.00101
N3 -0.00112 0.00987 0.00591
N4 0.00244 -0.00670 -0.00531
N5 0.00020 -0.00224 -0.00322
N6 0.00929 0.01349 -0.00781
N7 0.01482 0.01698 -0.00731
N8 0.00090 0.00287 0.00526
N9 -0.00486 -0.01588 0.00656
K1 0.00003 0.00035 0.00028
K2 0.00001 -0.00007 0.00008
K3 -0.00001 0.00008 -0.00002
K4 0.00001 0.00004 -0.00007
K5 -0.00012 -0.00025 0.00004
K6 -0.00006 -0.00014 -0.00001
Rb1 0.00012 -0.00004 -0.00011
Rb2 0.00004 0.00013 0.00017
Rb3 0.00006 0.00012 0.00015
Rb4 0.00006 -0.00006 -0.00001
Rb5 0.00007 -0.00001 -0.00014
Rb6 -0.00037 -0.00057 0.00030
Rb7 -0.00027 0.00035 -0.00018
Cs1 0.00177 -0.00023 -0.00015
Cs2 0.00078 0.00065 0.00041
Cs3 0.00015 0.00033 0.00052
Cs4 0.00102 0.00129 -0.00315
Cs5 -0.00094 0.00093 0.00002
Cs6 -0.02147 -0.00559 -0.00298
Cs7 0.00001 -0.00002 0.00013
Tl1 -0.00006 0.00000 -0.00020
Tl2 0.00015 0.00015 -0.00020
Tl3 -0.00021 0.00012 -0.00009
Tl4 -0.00009 0.00012 0.00006
Tl5 0.00002 -0.00012 0.00020
Tl6 0.00002 0.00012 -0.00028
Tl7 0.00006 -0.00018 0.00014

Cs6 moved by -0.01500 0.00004 -0.00013; energy -155623.817111
N1 0.00730 0.02088 -0.01074
N2 -0.00315 -0.00252 -0.00070
N3 -0.00051 -0.00413 -0.00068
N4 -0.00126 0.00045 -0.00030
N5 0.00008 0.00223 0.00071
N6 -0.00836 -0.01142 0.00732
N7 -0.01612 -0.01815 0.00869
N8 0.00037 -0.00566 -0.00273
N9 0.00399 0.01367 -0.00580
K1 0.00001 0.00018 -0.00012
K2 0.00002 -0.00005 0.00003
K3 0.00000 0.00006 -0.00007
K4 0.00001 0.00004 -0.00013
K5 -0.00022 -0.00029 -0.00014
K6 -0.00003 -0.00012 -0.00005
Rb1 0.00026 0.00004 -0.00004
Rb2 0.00008 0.00014 0.00018
Rb3 0.00006 0.00013 0.00017
Rb4 0.00006 -0.00009 0.00002
Rb5 0.00006 0.00000 -0.00007
Rb6 -0.00014 -0.00009 -0.00001
Rb7 -0.00031 -0.00030 -0.00052
Cs1 -0.00230 0.00048 -0.00040
Cs2 -0.00020 -0.00082 -0.00009
Cs3 -0.00097 0.00100 -0.00040
Cs4 -0.00028 -0.00063 0.00265
Cs5 0.00037 -0.00074 -0.00058
Cs6 0.02177 0.00569 0.00332
Cs7 0.00001 -0.00003 0.00006
Tl1 -0.00013 0.00012 0.00018
Tl2 -0.00020 -0.00004 0.00035
Tl3 -0.00015 0.00012 0.00000
Tl4 -0.00008 0.00011 -0.00007
Tl5 -0.00002 -0.00010 0.00012
Tl6 -0.00015 0.00008 -0.00022
Tl7 0.00013 -0.00026 0.00004

Cs6 moved by 0.00627 0.01363 0.00017; energy -155623.817242
N1 -0.00264 -0.00031 -0.00053
N2 0.00493 0.00687 0.00119
N3 -0.00643 0.01653 0.01312
N4 0.01191 -0.00768 -0.01364
N5 0.00006 -0.00434 -0.00593
N6 -0.00252 -0.00384 0.00233
N7 0.00317 0.00185 0.00016
N8 0.00166 0.00748 0.01004
N9 0.00293 0.00674 -0.00193
K1 0.00002 0.00043 0.00052
K2 0.00001 -0.00004 0.00006
K3 0.00001 0.00009 -0.00003
K4 0.00001 0.00004 -0.00008
K5 -0.00018 -0.00006 -0.00042
K6 -0.00006 -0.00016 0.00000
Rb1 0.00020 -0.00001 -0.00014
Rb2 0.00007 0.00012 0.00020
Rb3 0.00007 0.00010 0.00015
Rb4 0.00005 -0.00005 -0.00002
Rb5 0.00006 -0.00001 -0.00014
Rb6 -0.00115 -0.00042 0.00096
Rb7 -0.00006 0.00075 0.00010
Cs1 0.00142 -0.00013 -0.00050
Cs2 0.00026 0.00140 -0.00041
Cs3 0.00027 0.00022 0.00081
Cs4 0.00225 0.00176 -0.00211
Cs5 -0.00166 0.00209 0.00006
Cs6 -0.01427 -0.02971 -0.00390
Cs7 -0.00001 -0.00003 0.00010
Tl1 -0.00010 -0.00002 0.00001
Tl2 -0.00017 0.00023 -0.00003
Tl3 -0.00022 0.00011 0.00004
Tl4 -0.00002 0.00006 0.00004
Tl5 0.00004 -0.00010 0.00019
Tl6 -0.00004 0.00019 -0.00028
Tl7 0.00014 -0.00017 0.00003

Cs6 moved by -0.00627 -0.01363 -0.00017; energy -155623.817023
N1 0.00481 0.00087 0.00005
N2 -0.00561 -0.00581 -0.00109
N3 0.00469 -0.01045 -0.00762
N4 -0.01028 0.00172 0.00774
N5 0.00024 0.00439 0.00346
N6 0.00325 0.00597 -0.00265
N7 -0.00398 -0.00281 0.00113
N8 -0.00044 -0.01044 -0.00767
N9 -0.00380 -0.00887 0.00264
K1 0.00002 0.00010 -0.00037
K2 0.00002 -0.00008 0.00006
K3 -0.00001 0.00005 -0.00005
K4 0.00001 0.00004 -0.00012
K5 -0.00017 -0.00048 0.00033
K6 -0.00003 -0.00010 -0.00006
Rb1 0.00018 0.00001 0.00000
Rb2 0.00005 0.00014 0.00015
Rb3 0.00004 0.00016 0.00018
Rb4 0.00007 -0.00010 0.00003
Rb5 0.00007 0.00000 -0.00007
Rb6 0.00064 -0.00024 -0.00069
Rb7 -0.00051 -0.00069 -0.00080
Cs1 -0.00197 0.00036 -0.00004
Cs2 0.00033 -0.00154 0.00072
Cs3 -0.00109 0.00111 -0.00068
Cs4 -0.00152 -0.00112 0.00161
Cs5 0.00109 -0.00194 -0.00060
Cs6 0.01423 0.02984 0.00426
Cs7 0.00003 -0.00002 0.00009
Tl1 -0.00009 0.00014 -0.00003
Tl2 0.00012 -0.00013 0.00018
Tl3 -0.00014 0.00013 -0.00013
Tl4 -0.00015 0.00017 -0.00005
Tl5 -0.00004 -0.00012 0.00013
Tl6 -0.00009 0.00001 -0.00021
Tl7 0.00004 -0.00028 0.00016

Cs6 moved by 0.00066 0.00031 0.01498; energy -155623.817240
N1 0.00139 -0.00616 0.00424
N2 0.00250 0.00433 0.00128
N3 -0.00290 0.00583 0.00563
N4 0.00316 -0.00682 -0.00476
N5 0.00002 -0.00075 -0.00267
N6 -0.00425 -0.00410 0.00391
N7 0.00256 0.00360 -0.00116
N8 0.00188 0.00175 0.00462
N9 0.00199 0.00487 -0.00207
K1 0.00004 0.00032 0.00022
K2 0.00002 -0.00007 0.00010
K3 -0.00003 0.00007 0.00002
K4 -0.00002 0.00003 -0.00009
K5 -0.00010 -0.00085 0.00130
K6 -0.00005 -0.00016 -0.00001
Rb1 0.00015 -0.00007 -0.00030
Rb2 0.00006 0.00016 0.00009
Rb3 0.00006 0.00013 0.00019
Rb4 0.00007 -0.00007 0.00004
Rb5 0.00005 -0.00003 -0.00020
Rb6 -0.00081 0.00060 0.00141
Rb7 0.00009 0.00153 0.00067
Cs1 -0.00037 -0.00072 -0.00023
Cs2 0.00090 -0.00113 -0.00015
Cs3 0.00046 0.00100 0.00092
Cs4 -0.00174 -0.00001 0.00016
Cs5 -0.00071 -0.00003 -0.00078
Cs6 -0.00421 -0.00373 -0.01104
Cs7 0.00000 0.00000 0.00012
Tl1 -0.00002 0.00001 -0.00016
Tl2 0.00018 0.00037 -0.00069
Tl3 -0.00045 0.00018 -0.00017
Tl4 0.00000 0.00015 -0.00005
Tl5 -0.00006 -0.00011 0.00007
Tl6 -0.00006 0.00013 -0.00036
Tl7 0.00019 -0.00024 -0.00009

Cs6 moved by -0.00066 -0.00031 -0.01498; energy -155623.817353
N1 0.00075 0.00688 -0.00479
N2 -0.00286 -0.00282 -0.00088
N3 0.00126 -0.00005 -0.00037
N4 -0.00206 0.00042 -0.00092
N5 0.00026 0.00075 0.00015
N6 0.00511 0.00624 -0.00430
N7 -0.00326 -0.00464 0.00253
N8 -0.00061 -0.00454 -0.00209
N9 -0.00297 -0.00697 0.00282
K1 0.00000 0.00022 -0.00006
K2 0.00000 -0.00005 0.00001
K3 0.00003 0.00007 -0.00011
K4 0.00004 0.00005 -0.00011
K5 -0.00024 0.00029 -0.00136
K6 -0.00005 -0.00010 -0.00005
Rb1 0.00022 0.00007 0.00015
Rb2 0.00005 0.00010 0.00026
Rb3 0.00005 0.00013 0.00014
Rb4 0.00005 -0.00008 -0.00004
Rb5 0.00008 0.00002 -0.00001
Rb6 0.00031 -0.00129 -0.00114
Rb7 -0.00065 -0.00146 -0.00135
Cs1 -0.00013 0.00097 -0.00032
Cs2 -0.00031 0.00101 0.00048
Cs3 -0.00130 0.00031 -0.00079
Cs4 0.00246 0.00067 -0.00062
Cs5 0.00014 0.00021 0.00023
Cs6 0.00406 0.00389 0.01097
Cs7 0.00002 -0.00004 0.00008
Tl1 -0.00016 0.00011 0.00014
Tl2 -0.00024 -0.00027 0.00084
Tl3 0.00009 0.00006 0.00008
Tl4 -0.00017 0.00008 0.00004
Tl5 0.00006 -0.00010 0.00025
Tl6 -0.00007 0.00007 -0.00013
Tl7 0.00000 -0.00021 0.00028

Cs7 moved by 0.01500 -0.00004 0.00013; energy -155623.817308
N1 0.00108 0.00034 -0.00026
N2 -0.00015 0.00084 0.00023
N3 -0.00085 0.00294 0.00266
N4 0.00057 -0.00321 -0.00285
N5 0.00017 0.00002 -0.00118
N6 0.00033 0.00102 -0.00010
N7 -0.00032 -0.00050 0.00070
N8 0.00065 -0.00145 0.00119
N9 -0.00043 -0.00105 0.00036
K1 0.00013 0.00032 0.00000
K2 0.00347 0.00081 -0.00072
K3 0.00053 0.00214 0.00020
K4 0.00032 -0.00148 -0.00010
K5 -0.00016 -0.00028 -0.00006
K6 0.00079 0.00053 0.00199
Rb1 0.00016 -0.00001 -0.00008
Rb2 -0.00002 0.00016 0.00022
Rb3 0.00307 0.00021 0.00003
Rb4 0.00008 0.00007 0.00022
Rb5 -0.00001 -0.00006 -0.00001
Rb6 -0.00028 -0.00033 0.00015
Rb7 -0.00028 0.00003 -0.00035
Cs1 -0.00024 0.00013 -0.00028
Cs2 0.00030 -0.00016 0.00000
Cs3 -0.00038 0.00074 -0.00016
Cs4 0.00039 0.00034 -0.00029
Cs5 -0.00030 0.00009 -0.00028
Cs6 -0.00007 0.00001 -0.00005
Cs7 -0.01058 0.00163 0.00199
Tl1 -0.00025 0.00026 0.00018
Tl2 0.00018 0.00016 0.00004
Tl3 -0.00026 -0.00032 -0.00044
Tl4 0.00036 -0.00185 -0.00080
Tl5 0.00107 -0.00124 0.00080
Tl6 0.00078 -0.00059 -0.00304
Tl7 0.00018 -0.00029 0.00011

Cs7 moved by -0.01500 0.00004 -0.00013; energy -155623.817296
N1 0.00115 0.00040 -0.00030
N2 -0.00014 0.00077 0.00015
N3 -0.00076 0.00289 0.00261
N4 0.00053 -0.00319 -0.00284
N5 0.00010 -0.00001 -0.00129
N6 0.00044 0.00118 -0.00026
N7 -0.00044 -0.00061 0.00068
N8 0.00064 -0.00135 0.00129
N9 -0.00053 -0.00111 0.00042
K1 -0.00008 0.00021 0.00016
K2 -0.00345 -0.00096 0.00087
K3 -0.00053 -0.00200 -0.00028
K4 -0.00029 0.00155 -0.00011
K5 -0.00019 -0.00026 -0.00003
K6 -0.00088 -0.00079 -0.00204
Rb1 0.00022 0.00000 -0.00007
Rb2 0.00014 0.00011 0.00013
Rb3 -0.00295 0.00006 0.00027
Rb4 0.00005 -0.00021 -0.00021
Rb5 0.00014 0.00005 -0.00019
Rb6 -0.00022 -0.00034 0.00013
Rb7 -0.00029 0.00002 -0.00035
Cs1 -0.00027 0.00013 -0.00026
Cs2 0.00029 0.00003 0.00032
Cs3 -0.00044 0.00059 0.00028
Cs4 0.00032 0.00028 -0.00017
Cs5 -0.00027 0.00009 -0.00027
Cs6 -0.00008 0.00005 -0.00003
Cs7 0.01069 -0.00170 -0.00189
Tl1 0.00007 -0.00014 -0.00021
Tl2 -0.00025 -0.00005 0.00012
Tl3 -0.00008 0.00053 0.00034
Tl4 -0.00061 0.00214 0.00084
Tl5 -0.00108 0.00101 -0.00047
Tl6 -0.00091 0.00079 0.00258
Tl7 0.00000 -0.00014 0.00008

Cs7 moved by 0.00627 0.01363 0.00017; energy -155623.817300
N1 0.00123 0.00053 -0.00039
N2 -0.00015 0.00083 0.00022
N3 -0.00083 0.00298 0.00273
N4 0.00060 -0.00330 -0.00296
N5 0.00013 -0.00002 -0.00124
N6 0.00040 0.00116 -0.00018
N7 -0.00051 -0.00071 0.00078
N8 0.00065 -0.00140 0.00120
N9 -0.00047 -0.00108 0.00039
K1 -0.00004 0.00042 -0.00009
K2 0.00232 0.00037 -0.00078
K3 0.00200 0.00443 0.00001
K4 -0.00124 0.00147 -0.00030
K5 -0.00018 -0.00028 -0.00006
K6 0.00081 -0.00034 0.00151
Rb1 0.00019 -0.00001 -0.00006
Rb2 0.00006 0.00010 0.00010
Rb3 0.00120 -0.00013 -0.00017
Rb4 0.00020 0.00026 0.00077
Rb5 0.00001 0.00004 -0.00039
Rb6 -0.00032 -0.00029 0.00023
Rb7 -0.00028 0.00004 -0.00036
Cs1 -0.00025 0.00013 -0.00028
Cs2 0.00025 -0.00006 0.00023
Cs3 -0.00056 0.00054 0.00016
Cs4 0.00037 0.00029 -0.00016
Cs5 -0.00030 0.00009 -0.00028
Cs6 -0.00007 0.00001 -0.00003
Cs7 -0.00294 -0.01045 0.00029
Tl1 -0.00002 0.00030 0.00002
Tl2 0.00004 0.00026 -0.00001
Tl3 -0.00033 0.00174 0.00113
Tl4 -0.00130 -0.00002 0.00004
Tl5 -0.00091 0.00294 -0.00143
Tl6 -0.00010 -0.00061 -0.00051
Tl7 0.00036 -0.00023 -0.00013

Cs7 moved by -0.00627 -0.01363 -0.00017; energy -155623.817302
N1 0.00100 0.00021 -0.00017
N2 -0.00014 0.00078 0.00016
N3 -0.00078 0.00285 0.00254
N4 0.00050 -0.00310 -0.00273
N5 0.00014 0.00004 -0.00123
N6 0.00037 0.00103 -0.00017
N7 -0.00026 -0.00040 0.00060
N8 0.00064 -0.00140 0.00128
N9 -0.00049 -0.00107 0.00039
K1 0.00008 0.00011 0.00025
K2 -0.00232 -0.00049 0.00091
K3 -0.00199 -0.00430 -0.00009
K4 0.00126 -0.00138 0.00010
K5 -0.00016 -0.00026 -0.00004
K6 -0.00090 0.00007 -0.00157
Rb1 0.00019 0.00001 -0.00009
Rb2 0.00006 0.00016 0.00025
Rb3 -0.00108 0.00039 0.00050
Rb4 -0.00008 -0.00042 -0.00078
Rb5 0.00012 -0.00005 0.00019
Rb6 -0.00018 -0.00037 0.00005
Rb7 -0.00029 0.00001 -0.00034
Cs1 -0.00026 0.00013 -0.00026
Cs2 0.00034 -0.00006 0.00008
Cs3 -0.00026 0.00079 -0.00004
Cs4 0.00033 0.00034 -0.00030
Cs5 -0.00027 0.00009 -0.00027
Cs6 -0.00008 0.00004 -0.00005
Cs7 0.00294 0.01041 -0.00018
Tl1 -0.00017 -0.00017 -0.00004
Tl2 -0.00009 -0.00016 0.00017
Tl3 -0.00005 -0.00145 -0.00117
Tl4 0.00113 0.00024 -0.00005
Tl5 0.00095 -0.00320 0.00180
Tl6 -0.00002 0.00081 -0.00001
Tl7 -0.00016 -0.00021 0.00031

Cs7 moved by 0.00066 0.00031 0.01498; energy -155623.817248
N1 0.00127 0.00061 -0.00040
N2 -0.00015 0.00070 0.00003
N3 -0.00088 0.00303 0.00276
N4 0.00061 -0.00336 -0.00300
N5 0.00007 -0.00007 -0.00146
N6 0.00057 0.00147 -0.00039
N7 -0.00051 -0.00077 0.00075
N8 0.00064 -0.00118 0.00146
N9 -0.00065 -0.00139 0.00054
K1 0.00005 0.00009 0.00024
K2 -0.00052 -0.00061 0.00010
K3 0.00018 0.00028 -0.00066
K4 -0.00006 -0.00022 -0.00014
K5 -0.00020 -0.00028 -0.00010
K6 0.00209 0.00074 0.00253
Rb1 0.00020 0.00002 -0.00008
Rb2 0.00009 0.00009 -0.00005
Rb3 0.00005 -0.00026 0.00081
Rb4 0.00037 0.00074 0.00076
Rb5 0.00010 -0.00048 0.00116
Rb6 -0.00019 -0.00033 0.00028
Rb7 -0.00028 0.00003 -0.00034
Cs1 -0.00027 0.00014 -0.00029
Cs2 0.00031 -0.00003 0.00028
Cs3 -0.00070 0.00062 0.00051
Cs4 0.00040 0.00022 -0.00006
Cs5 -0.00028 0.00007 -0.00028
Cs6 -0.00004 0.00001 -0.00003
Cs7 0.00168 -0.00073 -0.01457
Tl1 -0.00018 -0.00021 -0.00031
Tl2 0.00003 -0.00055 0.00044
Tl3 -0.00053 0.00190 0.00059
Tl4 -0.00144 0.00089 0.00068
Tl5 0.00071 -0.00296 0.00211
Tl6 -0.00313 0.00191 0.00583
Tl7 0.00059 -0.00013 0.00029

Cs7 moved by -0.00066 -0.00031 -0.01498; energy -155623.817298
N1 0.00096 0.00013 -0.00017
N2 -0.00015 0.00091 0.00035
N3 -0.00073 0.00280 0.00252
N4 0.00049 -0.00304 -0.00269
N5 0.00020 0.00009 -0.00101
N6 0.00020 0.00073 0.00003
N7 -0.00026 -0.00033 0.00063
N8 0.00065 -0.00162 0.00102
N9 -0.00031 -0.00077 0.00024
K1 -0.00001 0.00044 -0.00008
K2 0.00055 0.00049 0.00000
K3 -0.00019 -0.00015 0.00057
K4 0.00008 0.00029 -0.00005
K5 -0.00015 -0.00026 0.00000
K6 -0.00214 -0.00098 -0.00257
Rb1 0.00017 -0.00002 -0.00007
Rb2 0.00003 0.00018 0.00039
Rb3 0.00006 0.00052 -0.00047
Rb4 -0.00025 -0.00091 -0.00076
Rb5 0.00004 0.00048 -0.00139
Rb6 -0.00031 -0.00034 0.00000
Rb7 -0.00029 0.00003 -0.00035
Cs1 -0.00025 0.00011 -0.00025
Cs2 0.00028 -0.00010 0.00003
Cs3 -0.00012 0.00071 -0.00039
Cs4 0.00030 0.00041 -0.00040
Cs5 -0.00029 0.00010 -0.00027
Cs6 -0.00011 0.00004 -0.00006
Cs7 -0.00156 0.00064 0.01450
Tl1 -0.00001 0.00033 0.00028
Tl2 -0.00009 0.00065 -0.00028
Tl3 0.00016 -0.00162 -0.00066
Tl4 0.00128 -0.00066 -0.00070
Tl5 -0.00069 0.00269 -0.00175
Tl6 0.00286 -0.00168 -0.00610
Tl7 -0.00040 -0.00031 -0.00010

Tl1 moved by 0.01500 -0.00004 0.00013; energy -155623.817115
N1 0.00117 0.00042 -0.00025
N2 -0.00017 0.00130 0.00081
N3 -0.00106 0.00325 0.00269
N4 0.00062 -0.00355 -0.00315
N5 0.00046 0.00010 -0.00100
N6 0.00109 0.00192 -0.00102
N7 -0.00031 -0.00047 0.00072
N8 0.00078 -0.00174 0.00071
N9 -0.00110 -0.00226 0.00085
K1 0.00856 -0.00054 0.00039
K2 0.00078 0.00152 -0.00298
K3 -0.00029 0.00009 -0.00010
K4 0.00030 0.00008 -0.00033
K5 -0.00017 -0.00029 -0.00003
K6 0.00020 -0.00061 -0.00027
Rb1 0.00018 0.00001 -0.00005
Rb2 0.00006 0.00014 0.00016
Rb3 0.00004 0.00014 0.00013
Rb4 0.00009 -0.00009 0.00004
Rb5 0.00008 0.00000 -0.00013
Rb6 0.00416 -0.00420 -0.00416
Rb7 -0.00028 0.00003 -0.00035
Cs1 -0.00032 0.00014 -0.00030
Cs2 -0.00002 -0.00003 0.00144
Cs3 0.00041 0.00146 0.00044
Cs4 0.00019 0.00035 -0.00026
Cs5 -0.00032 0.00012 -0.00029
Cs6 -0.00004 0.00001 0.00002
Cs7 -0.00015 0.00013 0.00001
Tl1 -0.03427 -0.00656 -0.00643
Tl2 0.00160 -0.00302 0.00178
Tl3 -0.00001 -0.00096 -0.00249
Tl4 0.00034 0.00064 0.00064
Tl5 0.00988 -0.00005 0.01301
Tl6 0.00015 0.00038 -0.00071
Tl7 0.00737 0.01211 0.00049

Tl1 moved by -0.01500 0.00004 -0.00013; energy -155623.817133
N1 0.00107 0.00032 -0.00031
N2 -0.00012 0.00031 -0.00043
N3 -0.00056 0.00258 0.00258
N4 0.00048 -0.00285 -0.00254
N5 -0.00019 -0.00009 -0.00147
N6 -0.00032 0.00026 0.00067
N7 -0.00046 -0.00064 0.00067
N8 0.00051 -0.00106 0.00177
N9 0.00014 0.00012 -0.00007
K1 -0.00813 0.00102 -0.00024
K2 -0.00077 -0.00162 0.00305
K3 0.00028 0.00004 0.00001
K4 -0.00027 -0.00001 0.00013
K5 -0.00018 -0.00025 -0.00006
K6 -0.00029 0.00036 0.00021
Rb1 0.00020 -0.00001 -0.00009
Rb2 0.00006 0.00013 0.00018
Rb3 0.00007 0.00011 0.00020
Rb4 0.00003 -0.00006 -0.00003
Rb5 0.00006 0.00000 -0.00008
Rb6 -0.00479 0.00365 0.00458
Rb7 -0.00029 0.00002 -0.00035
Cs1 -0.00019 0.00011 -0.00023
Cs2 0.00059 -0.00009 -0.00116
Cs3 -0.00123 -0.00011 -0.00030
Cs4 0.00052 0.00028 -0.00020
Cs5 -0.00025 0.00006 -0.00026
Cs6 -0.00010 0.00004 -0.00011
Cs7 0.00017 -0.00018 0.00018
Tl1 0.03424 0.00703 0.00676
Tl2 -0.00166 0.00307 -0.00162
Tl3 -0.00036 0.00123 0.00241
Tl4 -0.00051 -0.00042 -0.00066
Tl5 -0.01006 -0.00021 -0.01311
Tl6 -0.00030 -0.00020 0.00022
Tl7 -0.00735 -0.01295 -0.00031

Tl1 moved by 0.00627 0.01363 0.00017; energy -155623.816986
N1 0.00072 -0.00028 0.00035
N2 -0.00018 0.00135 0.00095
N3 -0.00080 0.00284 0.00249
N4 0.00043 -0.00302 -0.00270
N5 0.00024 0.00013 -0.00060
N6 0.00021 0.00032 0.00036
N7 0.00009 0.00013 0.00031
N8 0.00074 -0.00206 0.00040
N9 -0.00021 -0.00041 0.00015
K1 0.00358 -0.00066 0.00029
K2 0.00176 0.00200 -0.00521
K3 0.00041 0.00014 0.00013
K4 0.00001 0.00005 -0.00013
K5 -0.00017 -0.00028 -0.00001
K6 -0.00035 0.00115 -0.00030
Rb1 0.00019 0.00000 -0.00006
Rb2 0.00006 0.00015 0.00015
Rb3 0.00008 0.00010 0.00007
Rb4 0.00009 -0.00006 0.00001
Rb5 0.00006 -0.00002 -0.00012
Rb6 -0.00194 0.00008 0.00118
Rb7 -0.00029 0.00002 -0.00033
Cs1 -0.00018 0.00013 -0.00029
Cs2 0.00012 -0.00040 -0.00014
Cs3 0.00034 0.00225 0.00103
Cs4 0.00046 0.00044 -0.00037
Cs5 -0.00039 0.00009 -0.00034
Cs6 -0.00012 -0.00003 -0.00006
Cs7 0.00013 0.00020 -0.00020
Tl1 -0.02042 -0.04425 -0.01346
Tl2 -0.00431 0.01044 -0.00374
Tl3 -0.00140 0.00797 0.00734
Tl4 0.00070 0.00064 0.00127
Tl5 0.00588 0.00071 0.00830
Tl6 -0.00034 0.00082 0.00027
Tl7 0.01479 0.01934 0.00302

Tl1 moved by -0.00627 -0.01363 -0.00017; energy -155623.817032
N1 0.00151 0.00102 -0.00091
N2 -0.00011 0.00026 -0.00056
N3 -0.00080 0.00300 0.00278
N4 0.00067 -0.00338 -0.00300
N5 0.00003 -0.00012 -0.00187
N6 0.00055 0.00186 -0.00071
N7 -0.00086 -0.00124 0.00107
N8 0.00055 -0.00075 0.00208
N9 -0.00074 -0.00172 0.00063
K1 -0.00353 0.00116 -0.00014
K2 -0.00171 -0.00213 0.00523
K3 -0.00042 -0.00001 -0.00022
K4 0.00002 0.00003 -0.00008
K5 -0.00017 -0.00026 -0.00008
K6 0.00023 -0.00135 0.00022
Rb1 0.00019 0.00000 -0.00009
Rb2 0.00005 0.00011 0.00020
Rb3 0.00003 0.00016 0.00026
Rb4 0.00004 -0.00009 0.00000
Rb5 0.00007 0.00002 -0.00009
Rb6 0.00143 -0.00076 -0.00091
Rb7 -0.00028 0.00004 -0.00037
Cs1 -0.00033 0.00012 -0.00024
Cs2 0.00046 0.00028 0.00044
Cs3 -0.00112 -0.00086 -0.00085
Cs4 0.00024 0.00018 -0.00009
Cs5 -0.00018 0.00009 -0.00020
Cs6 -0.00003 0.00008 -0.00003
Cs7 -0.00010 -0.00024 0.00039
Tl1 0.02074 0.04572 0.01383
Tl2 0.00447 -0.01070 0.00404
Tl3 0.00116 -0.00785 -0.00765
Tl4 -0.00089 -0.00044 -0.00129
Tl5 -0.00590 -0.00081 -0.00806
Tl6 0.00020 -0.00066 -0.00077
Tl7 -0.01544 -0.02077 -0.00296

Tl1 moved by 0.00066 0.00031 0.01498; energy -155623.816994
N1 0.00017 -0.00101 0.00035
N2 -0.00013 0.00098 0.00069
N3 -0.00015 0.00180 0.00202
N4 0.00024 -0.00209 -0.00166
N5 0.00015 0.00029 -0.00056
N6 -0.00083 -0.00144 0.00148
N7 0.00026 0.00059 0.00033
N8 0.00066 -0.00201 0.00040
N9 0.00076 0.00167 -0.00084
K1 0.00127 0.00003 -0.00001
K2 -0.00288 -0.00336 0.00540
K3 -0.00051 0.00021 -0.00028
K4 0.00018 0.00016 -0.00017
K5 -0.00018 -0.00029 -0.00002
K6 -0.00052 -0.00016 0.00045
Rb1 0.00020 0.00001 -0.00007
Rb2 0.00005 0.00012 0.00018
Rb3 0.00003 0.00009 0.00017
Rb4 0.00008 -0.00007 0.00007
Rb5 0.00005 -0.00001 -0.00007
Rb6 -0.00480 0.00303 0.00257
Rb7 -0.00030 0.00004 -0.00033
Cs1 -0.00017 0.00003 -0.00037
Cs2 0.00172 -0.00191 0.01124
Cs3 0.00012 0.00133 0.00142
Cs4 0.00043 0.00058 -0.00064
Cs5 -0.00019 0.00006 -0.00038
Cs6 -0.00026 0.00014 -0.00018
Cs7 0.00020 -0.00006 -0.00022
Tl1 -0.00780 -0.01267 -0.04537
Tl2 0.00112 -0.00171 0.00156
Tl3 -0.00315 0.00896 0.00683
Tl4 0.00038 0.00012 0.00054
Tl5 0.01208 0.00015 0.01659
Tl6 -0.00024 0.00144 0.00016
Tl7 0.00196 0.00496 -0.00128

Tl1 moved by -0.00066 -0.00031 -0.01498; energy -155623.817074
N1 0.00206 0.00175 -0.00091
N2 -0.00016 0.00063 -0.00031
N3 -0.00146 0.00402 0.00325
N4 0.00086 -0.00430 -0.00402
N5 0.00011 -0.00028 -0.00192
N6 0.00159 0.00363 -0.00184
N7 -0.00102 -0.00169 0.00105
N8 0.00063 -0.00079 0.00209
N9 -0.00173 -0.00382 0.00162
K1 -0.00125 0.00050 0.00015
K2 0.00305 0.00337 -0.00548
K3 0.00051 -0.00008 0.00019
K4 -0.00016 -0.00008 -0.00003
K5 -0.00017 -0.00025 -0.00007
K6 0.00043 -0.00009 -0.00051
Rb1 0.00018 -0.00001 -0.00008
Rb2 0.00006 0.00015 0.00017
Rb3 0.00009 0.00017 0.00016
Rb4 0.00004 -0.00008 -0.00006
Rb5 0.00009 0.00000 -0.00014
Rb6 0.00421 -0.00364 -0.00227
Rb7 -0.00027 0.00001 -0.00036
Cs1 -0.00035 0.00022 -0.00017
Cs2 -0.00108 0.00169 -0.01049
Cs3 -0.00091 0.00005 -0.00128
Cs4 0.00028 0.00004 0.00017
Cs5 -0.00038 0.00012 -0.00017
Cs6 0.00012 -0.00008 0.00010
Cs7 -0.00018 0.00002 0.00041
Tl1 0.00799 0.01298 0.04593
Tl2 -0.00120 0.00183 -0.00141
Tl3 0.00292 -0.00907 -0.00713
Tl4 -0.00056 0.00010 -0.00056
Tl5 -0.01271 -0.00042 -0.01693
Tl6 0.00012 -0.00125 -0.00068
Tl7 -0.00174 -0.00535 0.00155

Tl2 moved by 0.01500 -0.00004 0.00013; energy -155623.817123
N1 0.00148 -0.00025 -0.00020
N2 -0.00021 0.00203 0.00144
N3 -0.00064 0.00257 0.00235
N4 0.00002 -0.00281 -0.00222
N5 0.00005 0.00087 -0.00014
N6 -0.00027 -0.00043 0.00105
N7 -0.00010 -0.00012 0.00092
N8 0.00085 -0.00289 -0.00058
N9 0.00029 0.00014 -0.00022
K1 0.00239 0.00252 -0.00054
K2 0.00018 0.00004 0.00016
K3 -0.00018 0.00006 0.00035
K4 0.00009 -0.00003 0.00026
K5 -0.00020 -0.00024 -0.00009
K6 0.00313 -0.00218 -0.00231
Rb1 0.00021 -0.00001 -0.00008
Rb2 0.00006 0.00012 0.00017
Rb3 0.00011 0.00011 0.00033
Rb4 0.00006 -0.00008 -0.00011
Rb5 0.00004 0.00001 -0.00007
Rb6 0.00056 -0.00225 0.00027
Rb7 -0.00030 0.00001 -0.00035
Cs1 -0.00004 0.00016 -0.00023
Cs2 -0.00004 -0.00107 -0.00147
Cs3 0.00073 0.00220 -0.00133
Cs4 0.00341 0.00100 0.00160
Cs5 -0.00036 -0.00009 -0.00043
Cs6 0.00010 -0.00022 0.00016
Cs7 0.00022 -0.00005 0.00015
Tl1 0.00156 -0.00557 0.00120
Tl2 -0.03593 0.00220 -0.01725
Tl3 0.00074 -0.00097 0.00379
Tl4 0.00022 0.00060 0.00040
Tl5 0.00024 -0.00018 -0.00060
Tl6 0.00448 0.00810 0.00662
Tl7 0.01706 -0.00328 0.00699

Tl2 moved by -0.01500 0.00004 -0.00013; energy -155623.817094
N1 0.00073 0.00096 -0.00035
N2 -0.00009 -0.00042 -0.00106
N3 -0.00097 0.00327 0.00293
N4 0.00108 -0.00359 -0.00348
N5 0.00022 -0.00086 -0.00233
N6 0.00102 0.00264 -0.00140
N7 -0.00065 -0.00097 0.00045
N8 0.00044 0.00009 0.00308
N9 -0.00123 -0.00229 0.00098
K1 -0.00228 -0.00189 0.00065
K2 -0.00016 -0.00017 -0.00005
K3 0.00018 0.00007 -0.00043
K4 -0.00006 0.00011 -0.00046
K5 -0.00015 -0.00030 -0.00001
K6 -0.00314 0.00185 0.00215
Rb1 0.00017 0.00001 -0.00007
Rb2 0.00005 0.00015 0.00018
Rb3 0.00001 0.00015 0.00000
Rb4 0.00007 -0.00007 0.00012
Rb5 0.00009 -0.00002 -0.00014
Rb6 -0.00108 0.00156 0.00002
Rb7 -0.00027 0.00004 -0.00034
Cs1 -0.00047 0.00009 -0.00030
Cs2 0.00064 0.00094 0.00179
Cs3 -0.00161 -0.00094 0.00150
Cs4 -0.00260 -0.00036 -0.00196
Cs5 -0.00022 0.00027 -0.00012
Cs6 -0.00024 0.00027 -0.00024
Cs7 -0.00020 0.00001 0.00004
Tl1 -0.00169 0.00575 -0.00125
Tl2 0.03642 -0.00215 0.01787
Tl3 -0.00103 0.00120 -0.00382
Tl4 -0.00040 -0.00037 -0.00043
Tl5 -0.00026 -0.00004 0.00093
Tl6 -0.00457 -0.00804 -0.00724
Tl7 -0.01772 0.00303 -0.00718

Tl2 moved by 0.00627 0.01363 0.00017; energy -155623.817165
N1 0.00191 0.00093 -0.00087
N2 -0.00010 0.00176 0.00093
N3 -0.00071 0.00286 0.00258
N4 0.00033 -0.00325 -0.00271
N5 0.00035 0.00045 -0.00102
N6 0.00061 0.00203 -0.00057
N7 -0.00080 -0.00116 0.00115
N8 0.00069 -0.00221 0.00038
N9 -0.00077 -0.00194 0.00077
K1 0.00356 0.00353 -0.00070
K2 -0.00030 -0.00053 -0.00013
K3 -0.00017 0.00037 -0.00001
K4 0.00002 0.00024 0.00005
K5 -0.00018 -0.00027 -0.00008
K6 -0.00072 -0.00014 0.00061
Rb1 0.00020 0.00000 -0.00008
Rb2 0.00005 0.00011 0.00016
Rb3 0.00006 0.00012 0.00014
Rb4 0.00006 -0.00009 -0.00002
Rb5 0.00007 0.00000 -0.00006
Rb6 -0.00125 0.00269 -0.00100
Rb7 -0.00028 0.00004 -0.00035
Cs1 -0.00031 0.00015 -0.00037
Cs2 -0.00090 0.00331 0.00499
Cs3 0.00181 0.00229 -0.00129
Cs4 0.00195 0.00044 0.00086
Cs5 -0.00025 -0.00001 -0.00035
Cs6 0.00008 0.00006 0.00031
Cs7 0.00020 0.00014 -0.00043
Tl1 -0.00220 0.00966 -0.00129
Tl2 -0.01318 -0.03149 -0.01095
Tl3 -0.00135 -0.00122 -0.00300
Tl4 0.00017 0.00045 -0.00007
Tl5 0.00017 -0.00104 0.00006
Tl6 0.00703 0.01464 0.01117
Tl7 0.00416 -0.00291 0.00120

Tl2 moved by -0.00627 -0.01363 -0.00017; energy -155623.817081
N1 0.00030 -0.00021 0.00032
N2 -0.00019 -0.00015 -0.00055
N3 -0.00090 0.00298 0.00269
N4 0.00076 -0.00315 -0.00298
N5 -0.00007 -0.00044 -0.00145
N6 0.00015 0.00015 0.00022
N7 0.00005 0.00008 0.00022
N8 0.00060 -0.00059 0.00211
N9 -0.00019 -0.00020 0.00001
K1 -0.00335 -0.00286 0.00080
K2 0.00032 0.00039 0.00025
K3 0.00016 -0.00023 -0.00008
K4 0.00000 -0.00016 -0.00025
K5 -0.00017 -0.00027 -0.00002
K6 0.00063 -0.00010 -0.00067
Rb1 0.00018 0.00000 -0.00007
Rb2 0.00007 0.00015 0.00019
Rb3 0.00005 0.00014 0.00019
Rb4 0.00006 -0.00006 0.00003
Rb5 0.00006 -0.00001 -0.00015
Rb6 0.00080 -0.00345 0.00132
Rb7 -0.00029 0.00002 -0.00035
Cs1 -0.00020 0.00010 -0.00016
Cs2 0.00145 -0.00342 -0.00460
Cs3 -0.00274 -0.00103 0.00148
Cs4 -0.00122 0.00017 -0.00130
Cs5 -0.00032 0.00019 -0.00019
Cs6 -0.00023 -0.00001 -0.00040
Cs7 -0.00018 -0.00018 0.00063
Tl1 0.00185 -0.00923 0.00114
Tl2 0.01348 0.03170 0.01159
Tl3 0.00102 0.00142 0.00293
Tl4 -0.00032 -0.00020 0.00006
Tl5 -0.00020 0.00083 0.00024
Tl6 -0.00745 -0.01490 -0.01223
Tl7 -0.00397 0.00253 -0.00099

Tl2 moved by 0.00066 0.00031 0.01498; energy -155623.816975
N1 -0.00018 -0.00255 0.00113
N2 -0.00034 0.00074 0.00063
N3 -0.00016 0.00125 0.00157
N4 -0.00005 -0.00146 -0.00116
N5 0.00031 0.00040 -0.00053
N6 -0.00095 -0.00297 0.00193
N7 0.00103 0.00241 -0.00042
N8 0.00079 -0.00204 0.00071
N9 0.00114 0.00291 -0.00134
K1 -0.00053 0.00030 -0.00002
K2 -0.00024 -0.00031 0.00036
K3 0.00029 -0.00007 0.00029
K4 0.00016 0.00016 -0.00033
K5 -0.00017 -0.00030 -0.00002
K6 -0.00246 0.00097 0.00108
Rb1 0.00018 0.00001 -0.00006
Rb2 0.00006 0.00015 0.00014
Rb3 0.00010 0.00020 0.00037
Rb4 0.00005 -0.00010 -0.00006
Rb5 0.00007 0.00000 -0.00004
Rb6 -0.00024 -0.00202 0.00079
Rb7 -0.00033 0.00003 -0.00032
Cs1 0.00001 0.00002 -0.00035
Cs2 -0.00123 0.00665 0.00683
Cs3 -0.00139 -0.00019 0.00043
Cs4 0.00246 0.00075 0.00103
Cs5 -0.00012 0.00002 -0.00044
Cs6 -0.00033 0.00004 -0.00078
Cs7 -0.00002 -0.00010 0.00044
Tl1 0.00158 -0.00497 0.00155
Tl2 -0.01853 -0.00455 -0.04468
Tl3 0.00295 -0.00521 0.01694
Tl4 -0.00005 0.00103 -0.00021
Tl5 0.00023 -0.00047 0.00096
Tl6 0.00674 0.01189 0.01047
Tl7 0.00919 -0.00262 0.00307

Tl2 moved by -0.00066 -0.00031 -0.01498; energy -155623.817094
N1 0.00244 0.00329 -0.00172
N2 0.00004 0.00087 -0.00025
N3 -0.00146 0.00457 0.00369
N4 0.00115 -0.00493 -0.00453
N5 -0.00004 -0.00038 -0.00195
N6 0.00171 0.00516 -0.00228
N7 -0.00180 -0.00352 0.00181
N8 0.00050 -0.00076 0.00178
N9 -0.00209 -0.00505 0.00211
K1 0.00057 0.00022 0.00018
K2 0.00027 0.00019 -0.00026
K3 -0.00029 0.00021 -0.00038
K4 -0.00014 -0.00008 0.00013
K5 -0.00017 -0.00024 -0.00008
K6 0.00244 -0.00126 -0.00117
Rb1 0.00019 -0.00001 -0.00009
Rb2 0.00005 0.00012 0.00020
Rb3 0.00001 0.00006 -0.00003
Rb4 0.00008 -0.00006 0.00006
Rb5 0.00007 -0.00001 -0.00017
Rb6 -0.00025 0.00133 -0.00052
Rb7 -0.00024 0.00003 -0.00038
Cs1 -0.00052 0.00023 -0.00019
Cs2 0.00176 -0.00657 -0.00633
Cs3 0.00055 0.00152 -0.00030
Cs4 -0.00169 -0.00011 -0.00145
Cs5 -0.00045 0.00015 -0.00011
Cs6 0.00018 0.00001 0.00070
Cs7 0.00004 0.00006 -0.00026
Tl1 -0.00177 0.00511 -0.00151
Tl2 0.01892 0.00461 0.04573
Tl3 -0.00339 0.00574 -0.01793
Tl4 -0.00013 -0.00081 0.00017
Tl5 -0.00024 0.00026 -0.00067
Tl6 -0.00712 -0.01215 -0.01119
Tl7 -0.00917 0.00221 -0.00282

Tl3 moved by 0.01500 -0.00004 0.00013; energy -155623.816902
N1 -0.00004 -0.00091 0.00063
N2 -0.00016 0.00083 0.00039
N3 -0.00031 0.00217 0.00228
N4 0.00009 -0.00242 -0.00233
N5 0.00018 -0.00008 -0.00096
N6 -0.00011 -0.00017 0.00090
N7 0.00054 0.00068 -0.00003
N8 0.00061 -0.00164 0.00091
N9 0.00020 0.00055 -0.00036
K1 0.00020 0.00131 0.00061
K2 -0.00002 0.00045 0.00002
K3 0.00504 0.00118 -0.00378
K4 0.00041 -0.00030 0.00138
K5 -0.00018 -0.00030 0.00000
K6 0.00089 -0.00199 0.00011
Rb1 0.00017 0.00001 -0.00005
Rb2 0.00006 0.00016 0.00013
Rb3 -0.00002 0.00008 0.00015
Rb4 0.00017 -0.00006 -0.00003
Rb5 0.00003 -0.00005 -0.00014
Rb6 -0.00036 -0.00008 0.00006
Rb7 -0.00027 0.00005 -0.00034
Cs1 -0.00009 0.00003 -0.00021
Cs2 0.00031 -0.00002 0.00023
Cs3 -0.00021 0.00032 0.00029
Cs4 0.00005 0.00022 0.00004
Cs5 -0.00025 0.00015 -0.00032
Cs6 -0.00010 0.00000 -0.00031
Cs7 -0.00008 -0.00013 -0.00024
Tl1 0.00012 -0.00136 -0.00300
Tl2 0.00085 -0.00172 0.00338
Tl3 -0.04577 -0.00357 0.00644
Tl4 0.01517 0.00775 0.00712
Tl5 0.00745 -0.00624 0.00131
Tl6 0.00091 0.00326 -0.00271
Tl7 0.01456 0.00185 -0.01157

Tl3 moved by -0.01500 0.00004 -0.00013; energy -155623.817170
N1 0.00226 0.00163 -0.00118
N2 -0.00013 0.00078 0.00000
N3 -0.00130 0.00366 0.00298
N4 0.00100 -0.00397 -0.00335
N5 0.00009 0.00011 -0.00150
N6 0.00088 0.00235 -0.00125
N7 -0.00129 -0.00177 0.00140
N8 0.00068 -0.00116 0.00156
N9 -0.00115 -0.00269 0.00113
K1 -0.00010 -0.00076 -0.00042
K2 0.00005 -0.00057 0.00009
K3 -0.00485 -0.00099 0.00354
K4 -0.00039 0.00038 -0.00160
K5 -0.00017 -0.00024 -0.00009
K6 -0.00091 0.00167 -0.00014
Rb1 0.00021 -0.00001 -0.00010
Rb2 0.00006 0.00010 0.00021
Rb3 0.00013 0.00018 0.00018
Rb4 -0.00004 -0.00009 0.00004
Rb5 0.00011 0.00004 -0.00007
Rb6 -0.00015 -0.00059 0.00021
Rb7 -0.00030 0.00000 -0.00036
Cs1 -0.00042 0.00022 -0.00032
Cs2 0.00028 -0.00011 0.00008
Cs3 -0.00062 0.00103 -0.00018
Cs4 0.00066 0.00041 -0.00053
Cs5 -0.00032 0.00002 -0.00023
Cs6 -0.00005 0.00006 0.00022
Cs7 0.00010 0.00008 0.00044
Tl1 -0.00023 0.00146 0.00297
Tl2 -0.00092 0.00183 -0.00329
Tl3 0.04646 0.00398 -0.00631
Tl4 -0.01606 -0.00799 -0.00751
Tl5 -0.00776 0.00639 -0.00104
Tl6 -0.00097 -0.00307 0.00221
Tl7 -0.01484 -0.00237 0.01218

Tl3 moved by 0.00627 0.01363 0.00017; energy -155623.816995
N1 0.00071 -0.00017 0.00009
N2 -0.00019 0.00103 0.00049
N3 -0.00047 0.00234 0.00236
N4 0.00028 -0.00261 -0.00244
N5 0.00001 0.00007 -0.00099
N6 0.00003 0.00031 0.00045
N7 -0.00007 -0.00016 0.00034
N8 0.00053 -0.00161 0.00070
N9 0.00006 0.00003 -0.00007
K1 0.00083 0.00089 0.00046
K2 0.00066 0.00472 -0.00115
K3 0.00269 0.00106 -0.00200
K4 -0.00007 0.00005 -0.00029
K5 -0.00016 -0.00029 -0.00003
K6 -0.00118 0.00002 -0.00036
Rb1 0.00017 0.00001 -0.00006
Rb2 0.00005 0.00015 0.00017
Rb3 0.00005 0.00006 0.00003
Rb4 0.00010 -0.00008 -0.00001
Rb5 0.00006 -0.00004 -0.00013
Rb6 -0.00036 -0.00026 0.00012
Rb7 -0.00027 0.00004 -0.00035
Cs1 -0.00018 0.00009 -0.00025
Cs2 0.00013 0.00027 0.00015
Cs3 -0.00029 0.00060 0.00013
Cs4 0.00024 0.00038 -0.00006
Cs5 -0.00023 0.00009 -0.00034
Cs6 -0.00008 0.00001 -0.00010
Cs7 -0.00041 0.00167 0.00152
Tl1 -0.00111 0.00790 0.00697
Tl2 -0.00056 -0.00153 -0.00334
Tl3 -0.02258 -0.03650 0.00348
Tl4 0.01413 0.00553 0.00724
Tl5 -0.00331 0.00178 -0.00136
Tl6 0.00265 0.01433 -0.00544
Tl7 0.00818 -0.00016 -0.00591

Tl3 moved by -0.00627 -0.01363 -0.00017; energy -155623.817123
N1 0.00152 0.00092 -0.00066
N2 -0.00010 0.00058 -0.00011
N3 -0.00114 0.00350 0.00292
N4 0.00082 -0.00380 -0.00326
N5 0.00026 -0.00005 -0.00147
N6 0.00073 0.00188 -0.00080
N7 -0.00070 -0.00096 0.00105
N8 0.00076 -0.00119 0.00179
N9 -0.00102 -0.00218 0.00085
K1 -0.00073 -0.00034 -0.00027
K2 -0.00061 -0.00461 0.00121
K3 -0.00264 -0.00094 0.00187
K4 0.00009 0.00003 0.00009
K5 -0.00019 -0.00025 -0.00006
K6 0.00110 -0.00027 0.00030
Rb1 0.00021 -0.00001 -0.00008
Rb2 0.00006 0.00011 0.00018
Rb3 0.00006 0.00020 0.00030
Rb4 0.00002 -0.00007 0.00001
Rb5 0.00007 0.00003 -0.00008
Rb6 -0.00015 -0.00040 0.00016
Rb7 -0.00029 0.00001 -0.00035
Cs1 -0.00034 0.00016 -0.00029
Cs2 0.00046 -0.00039 0.00016
Cs3 -0.00053 0.00073 -0.00001
Cs4 0.00047 0.00024 -0.00040
Cs5 -0.00034 0.00009 -0.00021
Cs6 -0.00006 0.00005 0.00002
Cs7 0.00046 -0.00177 -0.00138
Tl1 0.00085 -0.00767 -0.00681
Tl2 0.00053 0.00169 0.00346
Tl3 0.02295 0.03717 -0.00372
Tl4 -0.01489 -0.00539 -0.00753
Tl5 0.00330 -0.00203 0.00166
Tl6 -0.00293 -0.01483 0.00528
Tl7 -0.00808 -0.00024 0.00619

Tl3 moved by 0.00066 0.00031 0.01498; energy -155623.817102
N1 0.00052 -0.00035 0.00049
N2 -0.00014 0.00074 0.00012
N3 -0.00075 0.00268 0.00244
N4 0.00062 -0.00292 -0.00240
N5 0.00005 0.00013 -0.00111
N6 0.00027 0.00074 0.00001
N7 0.00014 0.00012 0.00018
N8 0.00067 -0.00148 0.00109
N9 -0.00048 -0.00079 0.00023
K1 0.00132 0.00049 0.00143
K2 -0.00011 -0.00112 -0.00008
K3 -0.00301 -0.00049 0.00148
K4 0.00114 -0.00084 0.00258
K5 -0.00015 -0.00026 -0.00006
K6 0.00076 -0.00056 0.00087
Rb1 0.00019 0.00000 -0.00008
Rb2 0.00005 0.00013 0.00021
Rb3 0.00016 0.00004 -0.00006
Rb4 -0.00003 -0.00008 0.00006
Rb5 0.00011 0.00001 -0.00009
Rb6 -0.00018 -0.00052 0.00038
Rb7 -0.00027 0.00001 -0.00035
Cs1 -0.00031 0.00013 -0.00026
Cs2 0.00034 -0.00014 0.00041
Cs3 -0.00061 0.00078 0.00045
Cs4 0.00015 0.00042 -0.00046
Cs5 -0.00034 0.00009 -0.00032
Cs6 -0.00012 0.00014 -0.00018
Cs7 -0.00039 0.00142 0.00071
Tl1 -0.00265 0.00967 0.00703
Tl2 0.00369 -0.00536 0.01795
Tl3 0.00455 0.00057 -0.04253
Tl4 0.00729 0.00438 0.00325
Tl5 0.00172 -0.00229 -0.00007
Tl6 -0.00257 -0.00395 -0.00068
Tl7 -0.01160 -0.00154 0.00736

Tl3 moved by -0.00066 -0.00031 -0.01498; energy -155623.817035
N1 0.00172 0.00109 -0.00105
N2 -0.00015 0.00086 0.00026
N3 -0.00086 0.00315 0.00283
N4 0.00047 -0.00347 -0.00329
N5 0.00022 -0.00012 -0.00136
N6 0.00050 0.00145 -0.00037
N7 -0.00091 -0.00123 0.00120
N8 0.00062 -0.00131 0.00139
N9 -0.00049 -0.00137 0.00055
K1 -0.00123 0.00006 -0.00126
K2 0.00014 0.00101 0.00019
K3 0.00309 0.00064 -0.00159
K4 -0.00119 0.00097 -0.00293
K5 -0.00019 -0.00028 -0.00004
K6 -0.00083 0.00030 -0.00095
Rb1 0.00019 0.00000 -0.00007
Rb2 0.00006 0.00014 0.00014
Rb3 -0.00005 0.00022 0.00039
Rb4 0.00015 -0.00007 -0.00005
Rb5 0.00002 -0.00002 -0.00012
Rb6 -0.00032 -0.00014 -0.00010
Rb7 -0.00030 0.00004 -0.00034
Cs1 -0.00021 0.00012 -0.00028
Cs2 0.00025 0.00000 -0.00010
Cs3 -0.00020 0.00056 -0.00033
Cs4 0.00055 0.00021 0.00001
Cs5 -0.00023 0.00008 -0.00023
Cs6 -0.00003 -0.00008 0.00009
Cs7 0.00042 -0.00153 -0.00055
Tl1 0.00234 -0.00916 -0.00687
Tl2 -0.00362 0.00514 -0.01687
Tl3 -0.00467 -0.00028 0.04148
Tl4 -0.00754 -0.00421 -0.00324
Tl5 -0.00167 0.00205 0.00040
Tl6 0.00242 0.00411 0.00011
Tl7 0.01149 0.00107 -0.00706

Tl4 moved by 0.01500 -0.00004 0.00013; energy -155623.817102
N1 0.00125 0.00045 -0.00052
N2 -0.00027 0.00080 0.00023
N3 -0.00067 0.00277 0.00259
N4 0.00051 -0.00304 -0.00277
N5 0.00034 -0.00006 -0.00150
N6 0.00050 0.00157 -0.00058
N7 -0.00049 -0.00063 0.00089
N8 0.00086 -0.00123 0.00126
N9 -0.00072 -0.00153 0.00059
K1 -0.00048 0.00020 0.00018
K2 0.00057 0.00173 -0.00037
K3 0.00828 -0.00536 0.00304
K4 0.00021 0.00116 -0.00185
K5 -0.00018 -0.00022 -0.00007
K6 0.00353 0.00156 -0.00196
Rb1 0.00021 -0.00002 -0.00008
Rb2 0.00006 0.00014 0.00019
Rb3 0.00081 0.00031 0.00052
Rb4 0.00000 -0.00008 -0.00002
Rb5 0.00008 0.00004 -0.00006
Rb6 0.00006 -0.00031 -0.00010
Rb7 -0.00031 -0.00001 -0.00033
Cs1 -0.00035 0.00010 -0.00026
Cs2 0.00023 -0.00009 0.00061
Cs3 -0.00024 0.00081 0.00029
Cs4 0.00053 0.00026 -0.00011
Cs5 -0.00022 0.00010 -0.00023
Cs6 -0.00007 0.00010 0.00004
Cs7 0.00054 -0.00160 -0.00128
Tl1 0.00034 0.00074 0.00043
Tl2 0.00028 0.00017 0.00010
Tl3 0.01580 0.00909 0.00669
Tl4 -0.03747 -0.00419 -0.01618
Tl5 0.00066 0.00145 0.00054
Tl6 0.00635 -0.00608 0.00756
Tl7 -0.00054 0.00090 0.00251

Tl4 moved by -0.01500 0.00004 -0.00013; energy -155623.817101
N1 0.00098 0.00029 -0.00004
N2 -0.00002 0.00080 0.00014
N3 -0.00095 0.00306 0.00268
N4 0.00059 -0.00336 -0.00292
N5 -0.00007 0.00007 -0.00098
N6 0.00027 0.00064 0.00022
N7 -0.00027 -0.00047 0.00049
N8 0.00043 -0.00156 0.00123
N9 -0.00024 -0.00064 0.00019
K1 0.00052 0.00033 -0.00003
K2 -0.00051 -0.00184 0.00048
K3 -0.00853 0.00572 -0.00325
K4 -0.00019 -0.00106 0.00163
K5 -0.00017 -0.00032 -0.00002
K6 -0.00373 -0.00188 0.00200
Rb1 0.00017 0.00002 -0.00007
Rb2 0.00005 0.00013 0.00016
Rb3 -0.00069 -0.00005 -0.00019
Rb4 0.00012 -0.00007 0.00003
Rb5 0.00005 -0.00005 -0.00015
Rb6 -0.00056 -0.00036 0.00038
Rb7 -0.00026 0.00007 -0.00036
Cs1 -0.00016 0.00016 -0.00028
Cs2 0.00036 -0.00003 -0.00028
Cs3 -0.00057 0.00052 -0.00016
Cs4 0.00018 0.00037 -0.00035
Cs5 -0.00034 0.00008 -0.00032
Cs6 -0.00007 -0.00004 -0.00012
Cs7 -0.00044 0.00150 0.00142
Tl1 -0.00052 -0.00063 -0.00045
Tl2 -0.00034 -0.00008 0.00006
Tl3 -0.01545 -0.00842 -0.00646
Tl4 0.03682 0.00410 0.01577
Tl5 -0.00070 -0.00170 -0.00023
Tl6 -0.00640 0.00609 -0.00782
Tl7 0.00066 -0.00139 -0.00241

Tl4 moved by 0.00627 0.01363 0.00017; energy -155623.817106
N1 0.00121 0.00046 -0.00065
N2 -0.00023 0.00108 0.00046
N3 -0.00061 0.00269 0.00251
N4 0.00045 -0.00303 -0.00262
N5 0.00022 0.00013 -0.00120
N6 0.00014 0.00094 -0.00018
N7 -0.00053 -0.00076 0.00100
N8 0.00085 -0.00173 0.00091
N9 -0.00035 -0.00076 0.00038
K1 -0.00048 0.00062 0.00015
K2 0.00171 0.00934 -0.00022
K3 -0.00126 0.00056 -0.00070
K4 0.00130 0.00250 -0.00353
K5 -0.00017 -0.00023 -0.00008
K6 0.00305 0.00036 -0.00175
Rb1 0.00021 -0.00002 -0.00009
Rb2 0.00006 0.00013 0.00022
Rb3 0.00061 0.00078 0.00096
Rb4 0.00001 -0.00010 0.00007
Rb5 0.00009 0.00001 -0.00009
Rb6 0.00029 -0.00092 0.00019
Rb7 -0.00031 -0.00001 -0.00034
Cs1 -0.00026 0.00010 -0.00025
Cs2 0.00009 0.00030 0.00010
Cs3 -0.00018 0.00067 0.00037
Cs4 0.00040 0.00045 -0.00023
Cs5 -0.00020 0.00010 -0.00030
Cs6 -0.00007 0.00000 0.00002
Cs7 -0.00160 0.00004 0.00032
Tl1 0.00057 0.00067 0.00017
Tl2 0.00056 0.00022 0.00090
Tl3 0.01383 0.00602 0.00640
Tl4 -0.01979 -0.03431 -0.01084
Tl5 0.00077 0.01094 0.00112
Tl6 -0.00087 0.00198 -0.00154
Tl7 0.00051 0.00076 0.00835

Tl4 moved by -0.00627 -0.01363 -0.00017; energy -155623.817065
N1 0.00102 0.00028 0.00008
N2 -0.00006 0.00053 -0.00009
N3 -0.00100 0.00314 0.00276
N4 0.00065 -0.00337 -0.00307
N5 0.00005 -0.00012 -0.00127
N6 0.00062 0.00125 -0.00018
N7 -0.00023 -0.00035 0.00038
N8 0.00043 -0.00107 0.00158
N9 -0.00061 -0.00139 0.00040
K1 0.00053 -0.00009 0.00001
K2 -0.00173 -0.00987 0.00036
K3 0.00128 -0.00046 0.00063
K4 -0.00122 -0.00235 0.00322
K5 -0.00018 -0.00031 -0.00002
K6 -0.00321 -0.00063 0.00174
Rb1 0.00017 0.00002 -0.00006
Rb2 0.00005 0.00013 0.00013
Rb3 -0.00050 -0.00053 -0.00065
Rb4 0.00011 -0.00005 -0.00006
Rb5 0.00004 -0.00002 -0.00012
Rb6 -0.00078 0.00025 0.00009
Rb7 -0.00026 0.00006 -0.00035
Cs1 -0.00025 0.00016 -0.00029
Cs2 0.00050 -0.00042 0.00021
Cs3 -0.00064 0.00066 -0.00024
Cs4 0.00031 0.00017 -0.00023
Cs5 -0.00036 0.00008 -0.00025
Cs6 -0.00008 0.00005 -0.00011
Cs7 0.00163 -0.00007 -0.00011
Tl1 -0.00077 -0.00055 -0.00018
Tl2 -0.00059 -0.00011 -0.00074
Tl3 -0.01360 -0.00565 -0.00625
Tl4 0.01916 0.03425 0.01044
Tl5 -0.00079 -0.01062 -0.00067
Tl6 0.00070 -0.00175 0.00101
Tl7 -0.00038 -0.00126 -0.00809

Tl4 moved by 0.00066 0.00031 0.01498; energy -155623.817125
N1 0.00051 -0.00026 0.00028
N2 -0.00029 0.00104 0.00055
N3 -0.00058 0.00271 0.00243
N4 0.00036 -0.00292 -0.00260
N5 0.00039 0.00009 -0.00106
N6 0.00029 0.00087 0.00002
N7 0.00018 0.00011 0.00029
N8 0.00078 -0.00161 0.00073
N9 -0.00041 -0.00090 0.00018
K1 -0.00019 0.00053 0.00044
K2 -0.00045 0.00038 -0.00019
K3 0.00341 -0.00265 0.00097
K4 -0.00166 -0.00272 0.00262
K5 -0.00017 -0.00024 -0.00006
K6 -0.00262 -0.00102 0.00092
Rb1 0.00019 -0.00002 -0.00005
Rb2 0.00005 0.00012 0.00022
Rb3 0.00038 0.00061 0.00224
Rb4 -0.00004 0.00003 -0.00004
Rb5 0.00013 -0.00002 -0.00018
Rb6 -0.00045 -0.00018 -0.00021
Rb7 -0.00028 -0.00001 -0.00035
Cs1 -0.00027 0.00011 -0.00022
Cs2 0.00019 -0.00038 -0.00023
Cs3 -0.00033 0.00030 0.00009
Cs4 0.00059 0.00062 0.00009
Cs5 -0.00033 0.00014 -0.00031
Cs6 -0.00001 0.00005 -0.00008
Cs7 -0.00082 0.00034 0.00078
Tl1 0.00059 0.00120 0.00052
Tl2 0.00041 -0.00020 -0.00009
Tl3 0.00804 0.00531 0.00312
Tl4 -0.01765 -0.00494 -0.04138
Tl5 -0.00004 0.00410 0.00157
Tl6 0.00806 -0.00805 0.01018
Tl7 0.00205 0.00745 0.01881

Tl4 moved by -0.00066 -0.00031 -0.01498; energy -155623.817010
N1 0.00171 0.00098 -0.00083
N2 0.00000 0.00058 -0.00017
N3 -0.00103 0.00311 0.00284
N4 0.00073 -0.00348 -0.00308
N5 -0.00012 -0.00007 -0.00141
N6 0.00048 0.00132 -0.00037
N7 -0.00093 -0.00120 0.00108
N8 0.00051 -0.00119 0.00175
N9 -0.00054 -0.00124 0.00059
K1 0.00023 0.00000 -0.00028
K2 0.00048 -0.00047 0.00031
K3 -0.00344 0.00279 -0.00103
K4 0.00174 0.00288 -0.00287
K5 -0.00017 -0.00030 -0.00004
K6 0.00248 0.00075 -0.00096
Rb1 0.00018 0.00002 -0.00010
Rb2 0.00006 0.00014 0.00012
Rb3 -0.00030 -0.00039 -0.00202
Rb4 0.00017 -0.00019 0.00005
Rb5 0.00000 0.00001 -0.00003
Rb6 -0.00005 -0.00048 0.00048
Rb7 -0.00029 0.00006 -0.00035
Cs1 -0.00024 0.00014 -0.00032
Cs2 0.00040 0.00025 0.00053
Cs3 -0.00050 0.00103 0.00005
Cs4 0.00011 0.00001 -0.00056
Cs5 -0.00024 0.00003 -0.00024
Cs6 -0.00013 0.00000 0.00000
Cs7 0.00086 -0.00039 -0.00058
Tl1 -0.00076 -0.00108 -0.00052
Tl2 -0.00047 0.00030 0.00027
Tl3 -0.00825 -0.00501 -0.00328
Tl4 0.01705 0.00491 0.04032
Tl5 0.00005 -0.00429 -0.00129
Tl6 -0.00786 0.00795 -0.01044
Tl7 -0.00189 -0.00749 -0.01766

Tl5 moved by 0.01500 -0.00004 0.00013; energy -155623.817162
N1 0.00145 0.00050 -0.00042
N2 -0.00018 0.00083 0.00020
N3 -0.00082 0.00310 0.00274
N4 0.00056 -0.00333 -0.00299
N5 0.00026 -0.00002 -0.00130
N6 0.00056 0.00125 -0.00010
N7 -0.00057 -0.00072 0.00064
N8 0.00062 -0.00135 0.00126
N9 -0.00054 -0.00124 0.00034
K1 0.00210 0.00010 -0.00091
K2 0.00474 0.00330 -0.00152
K3 0.00529 0.00275 0.00314
K4 0.00047 -0.00036 -0.00234
K5 -0.00015 -0.00028 -0.00007
K6 -0.00030 -0.00005 0.00003
Rb1 0.00019 0.00000 -0.00010
Rb2 0.00006 0.00011 0.00011
Rb3 0.00006 0.00004 0.00013
Rb4 -0.00004 -0.00010 -0.00001
Rb5 0.00011 0.00002 -0.00004
Rb6 -0.00015 -0.00042 0.00086
Rb7 -0.00029 0.00003 -0.00034
Cs1 -0.00026 0.00016 -0.00026
Cs2 0.00035 -0.00048 -0.00010
Cs3 -0.00028 0.00067 0.00006
Cs4 0.00043 0.00031 0.00001
Cs5 -0.00034 0.00006 -0.00025
Cs6 -0.00005 0.00006 -0.00011
Cs7 0.00109 -0.00156 0.00080
Tl1 0.00998 0.00190 0.01228
Tl2 0.00021 0.00014 0.00031
Tl3 0.00757 -0.00721 0.00147
Tl4 0.00059 0.00065 -0.00008
Tl5 -0.03213 0.00256 -0.01398
Tl6 0.00011 0.00061 -0.00030
Tl7 -0.00067 -0.00202 0.00084

Tl5 moved by -0.01500 0.00004 -0.00013; energy -155623.817121
N1 0.00078 0.00023 -0.00014
N2 -0.00012 0.00079 0.00018
N3 -0.00079 0.00273 0.00253
N4 0.00054 -0.00307 -0.00270
N5 0.00001 0.00004 -0.00117
N6 0.00021 0.00095 -0.00026
N7 -0.00019 -0.00038 0.00073
N8 0.00066 -0.00144 0.00123
N9 -0.00042 -0.00091 0.00043
K1 -0.00213 0.00042 0.00114
K2 -0.00449 -0.00330 0.00158
K3 -0.00547 -0.00273 -0.00337
K4 -0.00045 0.00043 0.00211
K5 -0.00019 -0.00026 -0.00003
K6 0.00021 -0.00020 -0.00009
Rb1 0.00019 0.00000 -0.00005
Rb2 0.00006 0.00015 0.00023
Rb3 0.00005 0.00022 0.00020
Rb4 0.00016 -0.00005 0.00001
Rb5 0.00003 -0.00003 -0.00017
Rb6 -0.00035 -0.00025 -0.00058
Rb7 -0.00028 0.00003 -0.00035
Cs1 -0.00025 0.00010 -0.00028
Cs2 0.00024 0.00034 0.00041
Cs3 -0.00055 0.00066 0.00008
Cs4 0.00028 0.00032 -0.00047
Cs5 -0.00023 0.00011 -0.00030
Cs6 -0.00009 -0.00001 0.00002
Cs7 -0.00106 0.00153 -0.00062
Tl1 -0.00999 -0.00173 -0.01186
Tl2 -0.00027 -0.00004 -0.00015
Tl3 -0.00763 0.00715 -0.00155
Tl4 -0.00077 -0.00039 0.00009
Tl5 0.03170 -0.00263 0.01405
Tl6 -0.00022 -0.00040 -0.00020
Tl7 0.00083 0.00163 -0.00071

Tl5 moved by 0.00627 0.01363 0.00017; energy -155623.817118
N1 0.00077 -0.00003 0.00005
N2 -0.00016 0.00074 0.00009
N3 -0.00073 0.00282 0.00252
N4 0.00047 -0.00304 -0.00269
N5 0.00024 -0.00003 -0.00148
N6 0.00045 0.00135 -0.00035
N7 -0.00005 -0.00010 0.00038
N8 0.00063 -0.00116 0.00141
N9 -0.00060 -0.00136 0.00038
K1 0.00045 -0.00056 -0.00027
K2 0.00515 0.00218 -0.00125
K3 0.00391 0.00184 0.00264
K4 -0.00025 -0.00006 0.00054
K5 -0.00017 -0.00031 -0.00003
K6 0.00016 0.00059 -0.00006
Rb1 0.00018 0.00001 -0.00007
Rb2 0.00006 0.00014 0.00011
Rb3 -0.00012 0.00002 0.00013
Rb4 0.00010 -0.00007 -0.00001
Rb5 0.00007 -0.00002 -0.00012
Rb6 -0.00014 0.00014 0.00038
Rb7 -0.00027 0.00005 -0.00032
Cs1 -0.00025 0.00011 -0.00029
Cs2 0.00034 -0.00043 -0.00017
Cs3 -0.00078 0.00104 0.00051
Cs4 0.00036 0.00031 -0.00012
Cs5 -0.00030 0.00010 -0.00027
Cs6 -0.00007 0.00006 -0.00007
Cs7 -0.00055 0.00291 -0.00221
Tl1 0.00425 0.00154 0.00541
Tl2 0.00000 -0.00082 -0.00012
Tl3 -0.00269 0.00169 -0.00123
Tl4 0.00164 0.01017 0.00344
Tl5 -0.01131 -0.02848 0.00282
Tl6 0.00117 0.00112 -0.00053
Tl7 -0.00194 0.00755 -0.00913

Tl5 moved by -0.00627 -0.01363 -0.00017; energy -155623.817183
N1 0.00146 0.00077 -0.00061
N2 -0.00013 0.00087 0.00029
N3 -0.00088 0.00300 0.00275
N4 0.00062 -0.00335 -0.00300
N5 0.00003 0.00005 -0.00098
N6 0.00031 0.00084 0.00000
N7 -0.00072 -0.00101 0.00100
N8 0.00066 -0.00164 0.00107
N9 -0.00035 -0.00078 0.00040
K1 -0.00041 0.00111 0.00042
K2 -0.00493 -0.00225 0.00133
K3 -0.00403 -0.00173 -0.00281
K4 0.00027 0.00015 -0.00072
K5 -0.00017 -0.00023 -0.00006
K6 -0.00024 -0.00081 0.00001
Rb1 0.00020 -0.00001 -0.00008
Rb2 0.00006 0.00012 0.00024
Rb3 0.00024 0.00024 0.00020
Rb4 0.00002 -0.00008 0.00001
Rb5 0.00006 0.00001 -0.00009
Rb6 -0.00036 -0.00081 -0.00011
Rb7 -0.00030 0.00000 -0.00037
Cs1 -0.00027 0.00015 -0.00025
Cs2 0.00025 0.00030 0.00049
Cs3 -0.00004 0.00028 -0.00038
Cs4 0.00034 0.00031 -0.00034
Cs5 -0.00027 0.00007 -0.00028
Cs6 -0.00007 0.00000 -0.00001
Cs7 0.00053 -0.00290 0.00237
Tl1 -0.00443 -0.00147 -0.00540
Tl2 -0.00006 0.00091 0.00030
Tl3 0.00237 -0.00140 0.00115
Tl4 -0.00181 -0.01045 -0.00361
Tl5 0.01117 0.02884 -0.00264
Tl6 -0.00129 -0.00091 0.00004
Tl7 0.00219 -0.00819 0.00968

Tl5 moved by 0.00066 0.00031 0.01498; energy -155623.817123
N1 0.00075 -0.00023 0.00029
N2 -0.00014 0.00074 0.00014
N3 -0.00047 0.00245 0.00236
N4 0.00030 -0.00269 -0.00243
N5 0.00023 0.00002 -0.00107
N6 0.00016 0.00053 0.00026
N7 -0.00010 -0.00003 0.00011
N8 0.00060 -0.00153 0.00110
N9 -0.00024 -0.00041 0.00018
K1 -0.00208 0.00047 0.00075
K2 -0.00086 -0.00092 -0.00039
K3 0.00373 0.00218 0.00236
K4 -0.00229 0.00175 0.00558
K5 -0.00016 -0.00027 -0.00006
K6 -0.00014 0.00015 0.00053
Rb1 0.00019 0.00001 -0.00007
Rb2 0.00003 0.00014 0.00023
Rb3 0.00021 0.00023 -0.00011
Rb4 -0.00005 -0.00006 -0.00015
Rb5 0.00009 -0.00003 -0.00010
Rb6 0.00018 -0.00052 0.00027
Rb7 -0.00029 0.00003 -0.00035
Cs1 -0.00020 0.00009 -0.00023
Cs2 0.00036 -0.00016 0.00035
Cs3 -0.00008 0.00018 -0.00005
Cs4 0.00044 0.00017 -0.00016
Cs5 -0.00030 0.00009 -0.00032
Cs6 -0.00004 0.00004 -0.00014
Cs7 0.00063 -0.00206 0.00201
Tl1 0.01359 0.00305 0.01698
Tl2 -0.00079 0.00028 0.00093
Tl3 0.00119 -0.00227 -0.00029
Tl4 0.00035 0.00118 0.00146
Tl5 -0.01529 0.00926 -0.03824
Tl6 -0.00035 -0.00035 -0.00007
Tl7 0.00086 -0.01149 0.00833

Tl5 moved by -0.00066 -0.00031 -0.01498; energy -155623.817062
N1 0.00149 0.00096 -0.00086
N2 -0.00015 0.00087 0.00024
N3 -0.00115 0.00339 0.00291
N4 0.00080 -0.00371 -0.00326
N5 0.00005 0.00000 -0.00140
N6 0.00061 0.00166 -0.00062
N7 -0.00067 -0.00107 0.00127
N8 0.00069 -0.00127 0.00138
N9 -0.00072 -0.00174 0.00060
K1 0.00208 0.00006 -0.00059
K2 0.00087 0.00078 0.00052
K3 -0.00382 -0.00209 -0.00246
K4 0.00244 -0.00176 -0.00599
K5 -0.00018 -0.00027 -0.00004
K6 0.00006 -0.00041 -0.00060
Rb1 0.00019 -0.00001 -0.00008
Rb2 0.00009 0.00013 0.00011
Rb3 -0.00010 0.00002 0.00044
Rb4 0.00018 -0.00009 0.00016
Rb5 0.00005 0.00002 -0.00011
Rb6 -0.00069 -0.00013 0.00002
Rb7 -0.00028 0.00003 -0.00035
Cs1 -0.00031 0.00017 -0.00031
Cs2 0.00023 0.00004 -0.00003
Cs3 -0.00074 0.00114 0.00019
Cs4 0.00026 0.00046 -0.00030
Cs5 -0.00027 0.00009 -0.00023
Cs6 -0.00011 0.00001 0.00005
Cs7 -0.00064 0.00208 -0.00182
Tl1 -0.01312 -0.00286 -0.01635
Tl2 0.00073 -0.00018 -0.00077
Tl3 -0.00156 0.00254 0.00014
Tl4 -0.00052 -0.00092 -0.00148
Tl5 0.01474 -0.00910 0.03789
Tl6 0.00021 0.00054 -0.00039
Tl7 -0.00071 0.01063 -0.00789

Tl6 moved by 0.01500 -0.00004 0.00013; energy -155623.817168
N1 0.00119 0.00066 -0.00033
N2 -0.00025 0.00096 0.00022
N3 -0.00076 0.00284 0.00254
N4 0.00043 -0.00311 -0.00273
N5 0.00010 0.00018 -0.00125
N6 0.00056 0.00103 -0.00036
N7 -0.00042 -0.00084 0.00071
N8 0.00069 -0.00153 0.00111
N9 -0.00051 -0.00099 0.00062
K1 0.00033 -0.00003 0.00019
K2 0.00376 0.00300 0.00362
K3 -0.00024 0.00007 -0.00020
K4 0.00031 0.00013 -0.00025
K5 -0.00017 -0.00028 -0.00004
K6 0.00344 -0.00001 0.00039
Rb1 0.00018 0.00001 -0.00008
Rb2 0.00006 0.00013 0.00015
Rb3 0.00000 0.00005 0.00006
Rb4 0.00010 -0.00009 0.00003
Rb5 0.00007 -0.00001 -0.00007
Rb6 0.00102 -0.00099 0.00115
Rb7 -0.00028 0.00003 -0.00031
Cs1 -0.00022 0.00010 -0.00021
Cs2 0.00034 -0.00008 -0.00049
Cs3 0.00116 0.00125 -0.00406
Cs4 0.00026 0.00043 -0.00029
Cs5 -0.00028 0.00008 -0.00029
Cs6 0.00001 0.00002 -0.00004
Cs7 0.00086 -0.00042 -0.00291
Tl1 0.00013 -0.00033 -0.00018
Tl2 0.00448 0.00597 0.00680
Tl3 0.00075 0.00268 -0.00264
Tl4 0.00626 -0.00372 0.00776
Tl5 0.00017 0.00118 -0.00015
Tl6 -0.02570 -0.00177 -0.00604
Tl7 0.00217 -0.00658 -0.00241

Tl6 moved by -0.01500 0.00004 -0.00013; energy -155623.817208
N1 0.00104 0.00008 -0.00023
N2 -0.00004 0.00065 0.00015
N3 -0.00086 0.00300 0.00274
N4 0.00067 -0.00329 -0.00296
N5 0.00017 -0.00016 -0.00123
N6 0.00020 0.00117 0.00000
N7 -0.00035 -0.00027 0.00067
N8 0.00060 -0.00126 0.00138
N9 -0.00046 -0.00117 0.00016
K1 -0.00029 0.00058 -0.00003
K2 -0.00381 -0.00322 -0.00362
K3 0.00023 0.00007 0.00010
K4 -0.00029 -0.00005 0.00005
K5 -0.00017 -0.00026 -0.00006
K6 -0.00337 -0.00024 -0.00047
Rb1 0.00020 -0.00001 -0.00007
Rb2 0.00006 0.00014 0.00020
Rb3 0.00011 0.00021 0.00027
Rb4 0.00002 -0.00006 -0.00002
Rb5 0.00006 0.00000 -0.00014
Rb6 -0.00151 0.00030 -0.00082
Rb7 -0.00029 0.00002 -0.00038
Cs1 -0.00029 0.00015 -0.00033
Cs2 0.00025 -0.00004 0.00082
Cs3 -0.00199 0.00008 0.00427
Cs4 0.00044 0.00020 -0.00017
Cs5 -0.00029 0.00010 -0.00026
Cs6 -0.00015 0.00003 -0.00004
Cs7 -0.00084 0.00038 0.00306
Tl1 -0.00031 0.00045 0.00018
Tl2 -0.00456 -0.00576 -0.00655
Tl3 -0.00113 -0.00246 0.00253
Tl4 -0.00651 0.00411 -0.00799
Tl5 -0.00017 -0.00138 0.00047
Tl6 0.02562 0.00164 0.00566
Tl7 -0.00200 0.00628 0.00267

Tl6 moved by 0.00627 0.01363 0.00017; energy -155623.817023
N1 0.00121 0.00073 -0.00060
N2 -0.00024 0.00048 -0.00010
N3 -0.00089 0.00314 0.00284
N4 0.00063 -0.00347 -0.00307
N5 0.00029 0.00013 -0.00145
N6 0.00063 0.00145 -0.00077
N7 -0.00051 -0.00104 0.00102
N8 0.00068 -0.00087 0.00146
N9 -0.00082 -0.00154 0.00076
K1 0.00004 0.00387 -0.00074
K2 0.00488 0.00370 0.00505
K3 -0.00010 -0.00020 -0.00036
K4 0.00006 0.00009 -0.00014
K5 -0.00017 -0.00026 -0.00006
K6 0.00113 -0.00070 0.00013
Rb1 0.00018 -0.00001 -0.00008
Rb2 0.00006 0.00012 0.00020
Rb3 0.00012 0.00023 0.00019
Rb4 0.00005 -0.00009 0.00004
Rb5 0.00008 0.00002 -0.00008
Rb6 -0.00041 -0.00016 -0.00077
Rb7 -0.00028 0.00002 -0.00035
Cs1 -0.00036 0.00011 -0.00021
Cs2 0.00027 0.00006 -0.00027
Cs3 0.00092 0.00051 -0.00330
Cs4 0.00010 0.00036 -0.00045
Cs5 -0.00022 0.00006 -0.00021
Cs6 -0.00002 0.00011 -0.00002
Cs7 -0.00030 -0.00061 0.00058
Tl1 0.00027 0.00053 0.00111
Tl2 0.00937 0.01412 0.01365
Tl3 0.00324 0.01479 -0.00536
Tl4 -0.00283 0.00288 -0.00377
Tl5 0.00054 0.00127 -0.00041
Tl6 -0.01258 -0.04815 -0.00626
Tl7 -0.00503 0.00834 0.00180

Tl6 moved by -0.00627 -0.01363 -0.00017; energy -155623.817010
N1 0.00102 0.00000 0.00004
N2 -0.00005 0.00114 0.00050
N3 -0.00072 0.00269 0.00243
N4 0.00047 -0.00292 -0.00261
N5 -0.00002 -0.00011 -0.00101
N6 0.00012 0.00073 0.00043
N7 -0.00026 -0.00006 0.00036
N8 0.00061 -0.00194 0.00101
N9 -0.00012 -0.00059 0.00001
K1 0.00001 -0.00349 0.00095
K2 -0.00502 -0.00392 -0.00510
K3 0.00009 0.00034 0.00028
K4 -0.00004 -0.00001 -0.00005
K5 -0.00018 -0.00028 -0.00003
K6 -0.00120 0.00041 -0.00020
Rb1 0.00019 0.00001 -0.00007
Rb2 0.00005 0.00014 0.00014
Rb3 0.00000 0.00002 0.00014
Rb4 0.00008 -0.00006 -0.00003
Rb5 0.00005 -0.00003 -0.00013
Rb6 -0.00011 -0.00050 0.00104
Rb7 -0.00029 0.00003 -0.00035
Cs1 -0.00015 0.00014 -0.00033
Cs2 0.00031 -0.00018 0.00058
Cs3 -0.00173 0.00084 0.00342
Cs4 0.00060 0.00026 -0.00002
Cs5 -0.00035 0.00012 -0.00033
Cs6 -0.00012 -0.00005 -0.00007
Cs7 0.00032 0.00058 -0.00036
Tl1 -0.00042 -0.00037 -0.00115
Tl2 -0.00910 -0.01354 -0.01287
Tl3 -0.00342 -0.01386 0.00495
Tl4 0.00264 -0.00271 0.00376
Tl5 -0.00053 -0.00142 0.00073
Tl6 0.01228 0.04725 0.00551
Tl7 0.00500 -0.00865 -0.00155

Tl6 moved by 0.00066 0.00031 0.01498; energy -155623.817060
N1 0.00031 -0.00076 0.00047
N2 0.00001 0.00099 0.00069
N3 -0.00045 0.00224 0.00225
N4 0.00018 -0.00252 -0.00214
N5 -0.00003 0.00034 -0.00029
N6 -0.00069 -0.00043 0.00081
N7 0.00025 0.00046 0.00033
N8 0.00058 -0.00200 0.00014
N9 0.00039 0.00065 -0.00026
K1 -0.00060 -0.00061 0.00062
K2 0.00387 0.00302 0.00326
K3 -0.00070 -0.00009 -0.00022
K4 0.00029 -0.00004 -0.00010
K5 -0.00017 -0.00026 -0.00004
K6 0.00111 -0.00021 -0.00010
Rb1 0.00019 0.00000 -0.00008
Rb2 0.00006 0.00013 0.00020
Rb3 0.00007 0.00005 0.00011
Rb4 0.00006 -0.00008 0.00006
Rb5 0.00006 0.00001 -0.00012
Rb6 0.00064 -0.00129 0.00175
Rb7 -0.00028 0.00002 -0.00033
Cs1 -0.00012 0.00007 -0.00034
Cs2 0.00030 0.00034 -0.00009
Cs3 -0.00474 -0.00055 0.00716
Cs4 0.00038 0.00045 -0.00065
Cs5 -0.00028 0.00008 -0.00041
Cs6 -0.00010 0.00001 -0.00015
Cs7 -0.00275 0.00089 0.00596
Tl1 -0.00054 0.00083 0.00043
Tl2 0.00732 0.01035 0.01104
Tl3 -0.00251 -0.00420 -0.00042
Tl4 0.00751 -0.00484 0.01013
Tl5 -0.00004 -0.00032 0.00031
Tl6 -0.00670 -0.00474 -0.03930
Tl7 -0.00285 0.00202 -0.00070

Tl6 moved by -0.00066 -0.00031 -0.01498; energy -155623.817112
N1 0.00192 0.00150 -0.00103
N2 -0.00030 0.00063 -0.00030
N3 -0.00116 0.00359 0.00303
N4 0.00091 -0.00388 -0.00355
N5 0.00030 -0.00032 -0.00218
N6 0.00146 0.00263 -0.00117
N7 -0.00102 -0.00156 0.00105
N8 0.00071 -0.00080 0.00234
N9 -0.00135 -0.00282 0.00104
K1 0.00064 0.00113 -0.00047
K2 -0.00392 -0.00321 -0.00316
K3 0.00069 0.00023 0.00013
K4 -0.00027 0.00011 -0.00010
K5 -0.00017 -0.00028 -0.00005
K6 -0.00121 -0.00005 0.00002
Rb1 0.00019 0.00000 -0.00006
Rb2 0.00006 0.00013 0.00015
Rb3 0.00004 0.00021 0.00022
Rb4 0.00006 -0.00007 -0.00006
Rb5 0.00008 -0.00002 -0.00009
Rb6 -0.00109 0.00059 -0.00143
Rb7 -0.00028 0.00003 -0.00037
Cs1 -0.00039 0.00019 -0.00020
Cs2 0.00029 -0.00047 0.00040
Cs3 0.00373 0.00184 -0.00677
Cs4 0.00033 0.00018 0.00018
Cs5 -0.00029 0.00010 -0.00014
Cs6 -0.00005 0.00004 0.00007
Cs7 0.00291 -0.00098 -0.00598
Tl1 0.00036 -0.00072 -0.00046
Tl2 -0.00714 -0.00983 -0.01068
Tl3 0.00221 0.00448 0.00036
Tl4 -0.00797 0.00533 -0.01038
Tl5 0.00003 0.00011 0.00002
Tl6 0.00670 0.00442 0.03877
Tl7 0.00300 -0.00248 0.00086

Tl7 moved by 0.01500 -0.00004 0.00013; energy -155623.817197
N1 0.00177 0.00163 -0.00088
N2 -0.00021 0.00057 -0.00043
N3 -0.00108 0.00346 0.00314
N4 0.00116 -0.00403 -0.00373
N5 0.00038 -0.00049 -0.00181
N6 0.00067 0.00253 -0.00095
N7 -0.00116 -0.00176 0.00090
N8 0.00055 -0.00075 0.00201
N9 -0.00094 -0.00225 0.00088
K1 0.00444 -0.00330 -0.00073
K2 0.00042 -0.00053 0.00033
K3 -0.00103 -0.00010 -0.00032
K4 0.00042 -0.00011 -0.00001
K5 -0.00016 -0.00026 -0.00006
K6 0.00232 0.00237 0.00075
Rb1 0.00020 -0.00001 -0.00005
Rb2 0.00005 0.00015 0.00022
Rb3 0.00009 0.00009 0.00010
Rb4 0.00006 0.00001 -0.00013
Rb5 0.00006 -0.00005 -0.00015
Rb6 -0.00024 0.00018 0.00039
Rb7 -0.00028 0.00003 -0.00039
Cs1 -0.00044 0.00020 -0.00026
Cs2 0.00047 -0.00010 0.00051
Cs3 -0.00066 0.00000 0.00028
Cs4 0.00076 0.00033 -0.00057
Cs5 -0.00024 0.00014 -0.00023
Cs6 -0.00011 0.00010 0.00005
Cs7 0.00010 0.00023 0.00059
Tl1 0.00733 0.01348 0.00124
Tl2 0.01779 -0.00366 0.00884
Tl3 0.01476 0.00243 -0.01245
Tl4 -0.00068 0.00094 0.00213
Tl5 -0.00076 -0.00219 0.00116
Tl6 0.00203 -0.00645 -0.00319
Tl7 -0.04780 -0.00282 0.00283

Tl7 moved by -0.01500 0.00004 -0.00013; energy -155623.816853
N1 0.00044 -0.00094 0.00034
N2 -0.00008 0.00106 0.00083
N3 -0.00052 0.00234 0.00210
N4 -0.00008 -0.00234 -0.00192
N5 -0.00011 0.00052 -0.00063
N6 0.00008 -0.00041 0.00064
N7 0.00042 0.00070 0.00047
N8 0.00075 -0.00208 0.00044
N9 0.00001 0.00016 -0.00013
K1 -0.00456 0.00397 0.00089
K2 -0.00039 0.00041 -0.00020
K3 0.00105 0.00022 0.00025
K4 -0.00039 0.00017 -0.00016
K5 -0.00018 -0.00028 -0.00004
K6 -0.00251 -0.00272 -0.00086
Rb1 0.00018 0.00001 -0.00009
Rb2 0.00006 0.00012 0.00012
Rb3 0.00003 0.00018 0.00025
Rb4 0.00007 -0.00016 0.00014
Rb5 0.00008 0.00004 -0.00006
Rb6 -0.00026 -0.00084 -0.00014
Rb7 -0.00029 0.00002 -0.00030
Cs1 -0.00007 0.00005 -0.00027
Cs2 0.00013 -0.00003 -0.00020
Cs3 -0.00017 0.00135 -0.00020
Cs4 -0.00008 0.00031 0.00012
Cs5 -0.00033 0.00004 -0.00032
Cs6 -0.00004 -0.00004 -0.00014
Cs7 -0.00008 -0.00025 -0.00038
Tl1 -0.00737 -0.01291 -0.00122
Tl2 -0.01696 0.00354 -0.00823
Tl3 -0.01465 -0.00214 0.01193
Tl4 0.00052 -0.00069 -0.00209
Tl5 0.00075 0.00190 -0.00076
Tl6 -0.00215 0.00646 0.00261
Tl7 0.04674 0.00225 -0.00279

Tl7 moved by 0.00627 0.01363 0.00017; energy -155623.817116
N1 0.00160 0.00129 -0.00061
N2 -0.00028 0.00095 0.00011
N3 -0.00098 0.00326 0.00289
N4 0.00095 -0.00373 -0.00329
N5 0.00029 -0.00011 -0.00149
N6 0.00086 0.00240 -0.00101
N7 -0.00091 -0.00147 0.00092
N8 0.00048 -0.00121 0.00131
N9 -0.00099 -0.00226 0.00093
K1 -0.00187 0.00072 -0.00013
K2 -0.00015 -0.00050 0.00027
K3 -0.00045 0.00020 -0.00008
K4 0.00024 0.00036 0.00020
K5 -0.00017 -0.00027 -0.00006
K6 0.00332 0.00221 0.00093
Rb1 0.00020 0.00000 -0.00007
Rb2 0.00005 0.00013 0.00018
Rb3 0.00000 0.00005 0.00003
Rb4 0.00005 -0.00005 -0.00010
Rb5 0.00005 -0.00004 -0.00011
Rb6 -0.00029 -0.00028 0.00030
Rb7 -0.00028 0.00003 -0.00037
Cs1 -0.00039 0.00016 -0.00028
Cs2 0.00041 -0.00012 0.00025
Cs3 -0.00044 0.00421 -0.00382
Cs4 0.00064 0.00063 -0.00032
Cs5 -0.00022 0.00011 -0.00027
Cs6 -0.00005 0.00009 -0.00002
Cs7 -0.00002 0.00010 0.00039
Tl1 0.01482 0.02089 0.00447
Tl2 0.00440 -0.00289 0.00162
Tl3 0.00785 0.00020 -0.00638
Tl4 0.00067 0.00102 0.00773
Tl5 -0.00191 0.00777 -0.00976
Tl6 -0.00496 0.00852 0.00059
Tl7 -0.02252 -0.04240 0.00504

Tl7 moved by -0.00627 -0.01363 -0.00017; energy -155623.816938
N1 0.00062 -0.00058 0.00006
N2 -0.00001 0.00066 0.00027
N3 -0.00063 0.00256 0.00237
N4 0.00014 -0.00266 -0.00239
N5 -0.00002 0.00013 -0.00097
N6 -0.00010 -0.00023 0.00067
N7 0.00016 0.00039 0.00045
N8 0.00081 -0.00159 0.00117
N9 0.00003 0.00012 -0.00016
K1 0.00191 -0.00021 0.00028
K2 0.00018 0.00039 -0.00014
K3 0.00046 -0.00007 0.00000
K4 -0.00021 -0.00029 -0.00039
K5 -0.00017 -0.00027 -0.00003
K6 -0.00355 -0.00255 -0.00105
Rb1 0.00018 -0.00001 -0.00008
Rb2 0.00006 0.00013 0.00017
Rb3 0.00011 0.00021 0.00030
Rb4 0.00007 -0.00010 0.00011
Rb5 0.00009 0.00003 -0.00010
Rb6 -0.00022 -0.00036 -0.00002
Rb7 -0.00029 0.00003 -0.00033
Cs1 -0.00012 0.00010 -0.00026
Cs2 0.00018 -0.00001 0.00007
Cs3 -0.00037 -0.00298 0.00406
Cs4 0.00006 0.00000 -0.00014
Cs5 -0.00035 0.00006 -0.00028
Cs6 -0.00009 -0.00004 -0.00007
Cs7 0.00004 -0.00014 -0.00019
Tl1 -0.01416 -0.01976 -0.00432
Tl2 -0.00450 0.00292 -0.00145
Tl3 -0.00810 -0.00002 0.00620
Tl4 -0.00084 -0.00072 -0.00781
Tl5 0.00181 -0.00778 0.00968
Tl6 0.00500 -0.00845 -0.00113
Tl7 0.02184 0.04111 -0.00457

Tl7 moved by 0.00066 0.00031 0.01498; energy -155623.817011
N1 -0.00006 -0.00183 0.00076
N2 0.00006 0.00147 0.00134
N3 -0.00037 0.00208 0.00183
N4 -0.00022 -0.00208 -0.00144
N5 0.00007 0.00067 0.00009
N6 -0.00051 -0.00121 0.00123
N7 0.00105 0.00155 -0.00011
N8 0.00075 -0.00263 -0.00033
N9 0.00037 0.00090 -0.00048
K1 0.00024 -0.00009 0.00007
K2 0.00014 0.00016 0.00075
K3 0.00018 0.00013 -0.00002
K4 -0.00026 0.00032 -0.00025
K5 -0.00018 -0.00026 -0.00005
K6 0.00155 0.00089 0.00097
Rb1 0.00019 -0.00001 -0.00011
Rb2 0.00006 0.00010 0.00020
Rb3 -0.00020 -0.00001 -0.00004
Rb4 0.00005 -0.00014 0.00011
Rb5 0.00003 0.00006 -0.00002
Rb6 0.00000 -0.00057 -0.00032
Rb7 -0.00032 0.00002 -0.00031
Cs1 0.00001 0.00002 -0.00020
Cs2 0.00022 -0.00031 -0.00114
Cs3 -0.00060 -0.00352 0.00274
Cs4 -0.00048 0.00037 -0.00024
Cs5 -0.00035 0.00006 -0.00043
Cs6 -0.00002 -0.00007 -0.00022
Cs7 0.00002 -0.00025 0.00032
Tl1 0.00088 0.00405 -0.00138
Tl2 0.00776 -0.00223 0.00307
Tl3 -0.01127 -0.00104 0.00710
Tl4 0.00222 0.00769 0.01772
Tl5 0.00061 -0.01053 0.00816
Tl6 -0.00262 0.00307 -0.00102
Tl7 0.00099 0.00316 -0.03837

Tl7 moved by -0.00066 -0.00031 -0.01498; energy -155623.817167
N1 0.00228 0.00255 -0.00132
N2 -0.00035 0.00014 -0.00096
N3 -0.00124 0.00374 0.00343
N4 0.00130 -0.00431 -0.00423
N5 0.00020 -0.00065 -0.00256
N6 0.00127 0.00337 -0.00157
N7 -0.00181 -0.00264 0.00148
N8 0.00053 -0.00017 0.00281
N9 -0.00132 -0.00302 0.00125
K1 -0.00018 0.00060 0.00009
K2 -0.00012 -0.00029 -0.00064
K3 -0.00020 0.00001 -0.00008
K4 0.00028 -0.00025 0.00005
K5 -0.00017 -0.00028 -0.00004
K6 -0.00166 -0.00115 -0.00101
Rb1 0.00019 0.00001 -0.00004
Rb2 0.00006 0.00017 0.00014
Rb3 0.00032 0.00027 0.00038
Rb4 0.00008 -0.00001 -0.00011
Rb5 0.00010 -0.00007 -0.00019
Rb6 -0.00050 -0.00009 0.00060
Rb7 -0.00025 0.00003 -0.00039
Cs1 -0.00052 0.00023 -0.00034
Cs2 0.00037 0.00019 0.00145
Cs3 -0.00023 0.00473 -0.00255
Cs4 0.00114 0.00025 -0.00018
Cs5 -0.00022 0.00011 -0.00012
Cs6 -0.00012 0.00012 0.00014
Cs7 -0.00001 0.00022 -0.00013
Tl1 -0.00113 -0.00400 0.00132
Tl2 -0.00772 0.00229 -0.00294
Tl3 0.01119 0.00132 -0.00728
Tl4 -0.00243 -0.00789 -0.01870
Tl5 -0.00061 0.01076 -0.00806
Tl6 0.00251 -0.00288 0.00059
Tl7 -0.00103 -0.00341 0.03970
```

The force constants are Φ(iα, jβ) = −ΔF(jβ)/Δu(iα), with the forces at rest taken off. In the first cell the force on N1 changes by -0.27566 eV/Å along its shift, so its spring that way is 0.27566/0.015 = 18.377 eV/Å² from this one sense. The two senses are averaged, and symmetry supplies the other atoms.

An exact Φ is symmetric, and each row sums to zero over the atoms, since moving the whole crystal costs nothing. The raw one is asymmetric by 0.004 eV/Å² in root mean square and 0.09 at most, and its sums miss zero by up to 0.00075. Both faults were taken out. That repair, weighted by the masses and applied to a mode's eigenvector, measures the mode's noise, which is taken as no less than the root-mean-square asymmetry divided by the mode's mean mass, weighted by the squared displacements. For the lowest mode its size is 5.81e-05 eV/Å²/amu, which is worth 521.47 × √5.81e-05 = 4.0 cm⁻¹. A mode whose frequency is under its own noise can't be told from zero.

Each site's own block of Φ gives the springs that hold it when all other atoms stand still, and the frequencies at which it would rattle alone:

| Site | Atoms | Principal springs (eV/Å²) | Lone frequencies (cm⁻¹) |
| --- | --- | --- | --- |
| N1 | 1 | 1.15 2.38 81.99 | 150 215 1262 |
| N2 | 1 | 3.75 4.06 85.29 | 270 281 1287 |
| N3 | 1 | 0.96 1.77 81.51 | 136 185 1258 |
| N4 | 1 | 1.16 2.54 80.70 | 150 222 1252 |
| N5 | 1 | 3.82 4.61 82.07 | 272 299 1262 |
| N6 | 1 | 1.14 3.28 73.36 | 149 252 1193 |
| N7 | 1 | 1.02 2.82 82.24 | 141 234 1264 |
| N8 | 1 | 14.04 14.56 150.08 | 522 532 1707 |
| N9 | 1 | 1.56 2.65 73.13 | 174 227 1192 |
| K1 | 1 | 0.87 1.08 1.46 | 78 86 101 |
| K2 | 1 | 0.91 1.02 1.93 | 80 84 116 |
| K3 | 1 | 0.73 0.83 1.54 | 71 76 104 |
| K4 | 1 | 0.52 0.71 1.02 | 60 70 84 |
| K5 | 1 | 0.24 0.34 0.51 | 40 49 59 |
| K6 | 1 | 0.72 0.82 1.28 | 71 75 94 |
| Rb1 | 1 | 0.22 0.37 0.40 | 27 34 36 |
| Rb2 | 1 | 0.30 0.38 0.45 | 31 35 38 |
| Rb3 | 1 | 0.40 0.44 0.56 | 36 38 42 |
| Rb4 | 1 | 0.32 0.40 0.48 | 32 36 39 |
| Rb5 | 1 | 0.32 0.42 0.46 | 32 37 38 |
| Rb6 | 1 | 1.08 1.34 2.15 | 59 65 83 |
| Rb7 | 1 | 0.25 0.39 1.01 | 28 35 57 |
| Cs1 | 1 | 1.07 1.59 2.50 | 47 57 72 |
| Cs2 | 1 | 1.99 2.17 2.41 | 64 67 70 |
| Cs3 | 1 | 0.70 1.73 2.80 | 38 60 76 |
| Cs4 | 1 | 1.62 1.86 3.18 | 58 62 81 |
| Cs5 | 1 | 1.10 1.51 1.83 | 48 56 61 |
| Cs6 | 1 | 0.66 1.26 2.25 | 37 51 68 |
| Cs7 | 1 | 0.61 0.83 1.06 | 35 41 47 |
| Tl1 | 1 | 2.06 2.27 4.04 | 52 55 73 |
| Tl2 | 1 | 1.42 2.45 3.87 | 44 57 72 |
| Tl3 | 1 | 2.42 2.58 3.50 | 57 59 68 |
| Tl4 | 1 | 1.52 2.27 3.73 | 45 55 70 |
| Tl5 | 1 | 1.27 2.01 3.53 | 41 52 69 |
| Tl6 | 1 | 1.57 2.64 3.52 | 46 59 68 |
| Tl7 | 1 | 2.45 2.90 3.41 | 57 62 67 |

### The modes

Dividing Φ by the square roots of the two masses gives the dynamical matrix, whose eigenvalues are the squared frequencies. Three are the crystal's rigid translations, which leaves 105 optical modes. The matrix was first split by the point group's representations, so that each mode has a label however close two frequencies lie. By symmetry the optical modes are 105A, allowed in both Raman and infrared spectra.

For the highest mode the eigenvalue is 16.0715 eV/Å²/amu, and 521.47 × √16.0715 = 2090.5 cm⁻¹. The number of atoms that take part is the inverse of the sum of the squares of their shares of the kinetic energy.

| Mode | cm⁻¹ | THz | Symmetry | Allowed in | Atoms taking part | Kinetic energy and motion |
| --- | --- | --- | --- | --- | --- | --- |
| 1 | 9.6 | 0.29 | A | Raman and infrared | 7.2 | Rb 81% |
| 2 | 12.3 | 0.37 | A | Raman and infrared | 6.5 | Rb 79% |
| 3 | 13.8 | 0.41 | A | Raman and infrared | 7.9 | Rb 73% |
| 4 | 14.9 | 0.45 | A | Raman and infrared | 17.5 | Cs 46%, Rb 23%, Tl 19% |
| 5 | 16.2 | 0.49 | A | Raman and infrared | 18.2 | Cs 42%, Tl 28%, Rb 18% |
| 6 | 18.5 | 0.55 | A | Raman and infrared | 8.5 | Rb 72%, Tl 16% |
| 7 | 19.6 | 0.59 | A | Raman and infrared | 7.6 | Rb 79% |
| 8 | 22.1 | 0.66 | A | Raman and infrared | 10.7 | Cs 46%, Tl 28%, Rb 20% |
| 9 | 22.5 | 0.67 | A | Raman and infrared | 13.4 | Tl 56%, Cs 18%, Rb 18% |
| 10 | 23.8 | 0.71 | A | Raman and infrared | 6.1 | Rb 75% |
| 11 | 25.5 | 0.77 | A | Raman and infrared | 6.9 | Rb 59%, Cs 24% |
| 12 | 27.1 | 0.81 | A | Raman and infrared | 12.6 | Tl 45%, Cs 33%, Rb 17% |
| 13 | 28.1 | 0.84 | A | Raman and infrared | 10.7 | Rb 49%, Cs 20%, Tl 20% |
| 14 | 28.7 | 0.86 | A | Raman and infrared | 18.3 | Rb 30%, Tl 30%, Cs 29% |
| 15 | 29.9 | 0.90 | A | Raman and infrared | 11.3 | Rb 54%, Cs 30% |
| 16 | 30.1 | 0.90 | A | Raman and infrared | 10.2 | Rb 55%, Cs 28% |
| 17 | 31.5 | 0.95 | A | Raman and infrared | 14.1 | Cs 43%, Rb 29%, Tl 17% |
| 18 | 32.4 | 0.97 | A | Raman and infrared | 16.0 | Cs 33%, Tl 33%, Rb 22% |
| 19 | 33.0 | 0.99 | A | Raman and infrared | 7.3 | Cs 55%, Rb 26% |
| 20 | 33.3 | 1.00 | A | Raman and infrared | 8.9 | Rb 60%, Cs 21% |
| 21 | 34.5 | 1.03 | A | Raman and infrared | 11.8 | Cs 39%, Rb 38% |
| 22 | 35.4 | 1.06 | A | Raman and infrared | 11.1 | Rb 62%, Tl 22% |
| 23 | 36.8 | 1.10 | A | Raman and infrared | 10.6 | Cs 46%, Rb 27%, Tl 19% |
| 24 | 37.9 | 1.14 | A | Raman and infrared | 15.4 | Cs 40%, Tl 31%, Rb 22% |
| 25 | 38.5 | 1.15 | A | Raman and infrared | 12.6 | Tl 36%, Rb 34%, Cs 19% |
| 26 | 38.6 | 1.16 | A | Raman and infrared | 17.8 | Rb 39%, Tl 27%, Cs 23% |
| 27 | 39.2 | 1.18 | A | Raman and infrared | 12.1 | Cs 56%, Tl 17%, Rb 16% |
| 28 | 40.4 | 1.21 | A | Raman and infrared | 14.5 | Rb 34%, Tl 29%, Cs 28% |
| 29 | 40.8 | 1.22 | A | Raman and infrared | 17.4 | Rb 33%, Cs 32%, Tl 25% |
| 30 | 41.6 | 1.25 | A | Raman and infrared | 13.3 | Rb 51%, Cs 29% |
| 31 | 41.7 | 1.25 | A | Raman and infrared | 16.4 | Rb 37%, Cs 36%, Tl 17% |
| 32 | 42.4 | 1.27 | A | Raman and infrared | 12.9 | Rb 41%, Cs 27%, K 16% |
| 33 | 43.4 | 1.30 | A | Raman and infrared | 16.0 | Cs 47%, Tl 32% |
| 34 | 45.7 | 1.37 | A | Raman and infrared | 9.3 | Cs 56%, Rb 31% |
| 35 | 46.0 | 1.38 | A | Raman and infrared | 14.8 | Cs 37%, Rb 28%, Tl 23% |
| 36 | 46.7 | 1.40 | A | Raman and infrared | 15.7 | Rb 39%, Tl 33%, Cs 20% |
| 37 | 47.0 | 1.41 | A | Raman and infrared | 14.2 | Cs 43%, Rb 36% |
| 38 | 48.3 | 1.45 | A | Raman and infrared | 12.6 | Rb 53%, Tl 19%, Cs 15% |
| 39 | 48.9 | 1.47 | A | Raman and infrared | 15.4 | Tl 45%, Cs 29%, Rb 21% |
| 40 | 49.3 | 1.48 | A | Raman and infrared | 17.6 | Tl 36%, Cs 23%, Rb 22% |
| 41 | 50.0 | 1.50 | A | Raman and infrared | 11.6 | Rb 33%, K 28%, Tl 21% |
| 42 | 50.8 | 1.52 | A | Raman and infrared | 13.9 | Cs 42%, Tl 41% |
| 43 | 51.7 | 1.55 | A | Raman and infrared | 14.4 | Rb 48%, Cs 27% |
| 44 | 52.7 | 1.58 | A | Raman and infrared | 18.9 | Tl 30%, Cs 29%, K 24% |
| 45 | 53.4 | 1.60 | A | Raman and infrared | 15.9 | Rb 35%, Tl 25%, Cs 25% |
| 46 | 54.9 | 1.65 | A | Raman and infrared | 14.3 | Cs 35%, K 21%, Tl 20% |
| 47 | 55.8 | 1.67 | A | Raman and infrared | 6.4 | K 41%, Cs 26%, Rb 22% |
| 48 | 56.8 | 1.70 | A | Raman and infrared | 15.4 | K 29%, Tl 28%, Cs 25% |
| 49 | 57.2 | 1.72 | A | Raman and infrared | 8.4 | Tl 48%, Cs 29%, K 16% |
| 50 | 57.5 | 1.73 | A | Raman and infrared | 10.8 | Cs 36%, K 28%, Rb 23% |
| 51 | 58.4 | 1.75 | A | Raman and infrared | 9.3 | Rb 28%, Cs 27%, K 22% |
| 52 | 59.1 | 1.77 | A | Raman and infrared | 10.4 | Tl 47%, K 25%, Cs 19% |
| 53 | 61.3 | 1.84 | A | Raman and infrared | 9.2 | Tl 64%, K 18% |
| 54 | 62.2 | 1.86 | A | Raman and infrared | 9.9 | Cs 34%, Tl 31%, K 30% |
| 55 | 63.0 | 1.89 | A | Raman and infrared | 9.9 | Tl 36%, Cs 34%, K 22% |
| 56 | 64.0 | 1.92 | A | Raman and infrared | 8.9 | Cs 47%, K 31% |
| 57 | 64.5 | 1.93 | A | Raman and infrared | 3.2 | K 62%, Cs 18% |
| 58 | 65.8 | 1.97 | A | Raman and infrared | 13.1 | Cs 36%, K 31%, Tl 25% |
| 59 | 66.6 | 2.00 | A | Raman and infrared | 8.2 | K 43%, Tl 38% |
| 60 | 67.6 | 2.03 | A | Raman and infrared | 13.7 | Tl 52%, Cs 19%, K 18% |
| 61 | 69.9 | 2.10 | A | Raman and infrared | 12.7 | K 32%, Tl 27%, Cs 24% |
| 62 | 72.4 | 2.17 | A | Raman and infrared | 7.8 | K 64%, Tl 26% |
| 63 | 74.9 | 2.25 | A | Raman and infrared | 10.6 | Tl 39%, Cs 22%, Rb 19% |
| 64 | 76.0 | 2.28 | A | Raman and infrared | 11.3 | K 54%, Tl 20%, Cs 17% |
| 65 | 79.0 | 2.37 | A | Raman and infrared | 9.3 | Tl 43%, K 38% |
| 66 | 80.0 | 2.40 | A | Raman and infrared | 7.6 | N 58%, Cs 28% |
| 67 | 81.3 | 2.44 | A | Raman and infrared | 7.9 | K 58%, Tl 21%, Cs 17% |
| 68 | 82.9 | 2.49 | A | Raman and infrared | 7.9 | K 57%, Tl 31% |
| 69 | 87.3 | 2.62 | A | Raman and infrared | 7.0 | K 46%, Tl 21%, Cs 17% |
| 70 | 89.0 | 2.67 | A | Raman and infrared | 11.0 | K 51%, Tl 22% |
| 71 | 90.6 | 2.72 | A | Raman and infrared | 5.6 | K 61%, Tl 29% |
| 72 | 92.3 | 2.77 | A | Raman and infrared | 8.0 | Tl 62%, K 32% |
| 73 | 95.0 | 2.85 | A | Raman and infrared | 8.0 | Tl 64%, K 32% |
| 74 | 95.5 | 2.86 | A | Raman and infrared | 7.9 | Tl 51%, K 46% |
| 75 | 98.3 | 2.95 | A | Raman and infrared | 8.2 | K 52%, Tl 35% |
| 76 | 100.7 | 3.02 | A | Raman and infrared | 4.0 | N 76%; shifts N₂ groups |
| 77 | 104.9 | 3.15 | A | Raman and infrared | 3.5 | K 88% |
| 78 | 107.7 | 3.23 | A | Raman and infrared | 1.8 | K 84% |
| 79 | 112.4 | 3.37 | A | Raman and infrared | 2.3 | K 89% |
| 80 | 114.5 | 3.43 | A | Raman and infrared | 6.2 | N 80%, Cs 18% |
| 81 | 122.0 | 3.66 | A | Raman and infrared | 1.5 | K 92% |
| 82 | 126.2 | 3.78 | A | Raman and infrared | 4.0 | N 88%; shifts N₂ groups |
| 83 | 126.6 | 3.80 | A | Raman and infrared | 4.8 | N 90%; shifts N₂ groups |
| 84 | 136.6 | 4.10 | A | Raman and infrared | 4.9 | N 92% |
| 85 | 143.1 | 4.29 | A | Raman and infrared | 3.2 | N 88% |
| 86 | 146.8 | 4.40 | A | Raman and infrared | 3.2 | N 91% |
| 87 | 153.2 | 4.59 | A | Raman and infrared | 4.1 | N 94%; shifts N₂ groups |
| 88 | 157.2 | 4.71 | A | Raman and infrared | 5.9 | N 93%; shifts N₂ groups |
| 89 | 160.8 | 4.82 | A | Raman and infrared | 4.6 | N 91%; shifts N₂ groups |
| 90 | 161.9 | 4.85 | A | Raman and infrared | 5.4 | N 93% |
| 91 | 166.2 | 4.98 | A | Raman and infrared | 5.6 | N 95%; shifts N₂ groups |
| 92 | 175.3 | 5.26 | A | Raman and infrared | 2.2 | N 92% |
| 93 | 182.3 | 5.46 | A | Raman and infrared | 2.2 | N 96%; turns N₂ groups |
| 94 | 191.9 | 5.75 | A | Raman and infrared | 2.9 | N 95%; shifts N₂ groups |
| 95 | 195.4 | 5.86 | A | Raman and infrared | 2.9 | N 96%; turns N₂ groups |
| 96 | 254.8 | 7.64 | A | Raman and infrared | 2.0 | N 99%; turns N₂ groups |
| 97 | 277.4 | 8.32 | A | Raman and infrared | 2.7 | N 100%; turns N₂ groups |
| 98 | 308.1 | 9.24 | A | Raman and infrared | 2.6 | N 99%; turns N₂ groups |
| 99 | 625.6 | 18.75 | A | Raman and infrared | 1.9 | N 100%; bends N₃ groups |
| 100 | 633.1 | 18.98 | A | Raman and infrared | 2.0 | N 100%; bends N₃ groups |
| 101 | 1335.7 | 40.04 | A | Raman and infrared | 2.0 | N 100%; stretches N–N symmetrically |
| 102 | 1668.1 | 50.01 | A | Raman and infrared | 2.4 | N 100%; stretches N–N |
| 103 | 1747.3 | 52.38 | A | Raman and infrared | 3.9 | N 100%; stretches N–N |
| 104 | 1808.7 | 54.22 | A | Raman and infrared | 4.5 | N 100%; stretches N–N |
| 105 | 2090.5 | 62.67 | A | Raman and infrared | 2.0 | N 100%; stretches N–N out of phase |

The eigenvectors of the lowest and highest modes follow, weighted by mass and of unit length, with one partner of any degenerate set:

| Atom | 10 cm⁻¹ (A) | 12 cm⁻¹ (A) | 14 cm⁻¹ (A) | 1809 cm⁻¹ (A) | 2091 cm⁻¹ (A) |
| --- | --- | --- | --- | --- | --- |
| N1 | 0.024 -0.001 0.000 | -0.012 0.014 -0.002 | -0.016 -0.024 0.007 | -0.234 -0.405 0.224 | 0.006 0.010 -0.005 |
| N2 | 0.028 -0.013 -0.002 | -0.015 0.020 -0.001 | -0.053 -0.027 0.011 | 0.000 0.004 0.005 | -0.013 0.258 0.333 |
| N3 | 0.013 -0.036 0.020 | -0.016 0.018 0.005 | -0.030 -0.012 -0.008 | 0.161 -0.317 -0.256 | -0.005 0.013 0.009 |
| N4 | 0.041 0.006 -0.014 | -0.019 0.013 0.009 | -0.048 -0.042 0.018 | -0.159 0.315 0.258 | 0.005 -0.012 -0.008 |
| N5 | 0.030 0.004 -0.015 | -0.012 0.024 -0.004 | 0.001 -0.016 0.005 | 0.000 0.013 0.014 | -0.006 0.233 0.319 |
| N6 | 0.019 0.000 0.000 | -0.017 0.023 0.002 | -0.019 -0.031 -0.002 | -0.071 -0.168 0.076 | 0.005 0.009 -0.004 |
| N7 | 0.027 -0.008 -0.007 | -0.014 0.017 0.002 | -0.021 -0.019 0.012 | 0.231 0.405 -0.225 | -0.005 -0.012 0.006 |
| N8 | 0.029 -0.006 -0.008 | -0.014 0.022 -0.002 | -0.026 -0.020 0.007 | 0.001 -0.016 -0.022 | 0.020 -0.492 -0.650 |
| N9 | 0.020 0.000 -0.001 | -0.014 0.020 -0.002 | -0.028 -0.027 0.001 | 0.071 0.169 -0.077 | -0.006 -0.009 0.006 |
| K1 | 0.046 0.011 0.001 | -0.014 0.045 -0.001 | 0.014 0.003 -0.006 | 0.000 0.000 0.001 | 0.000 0.001 0.002 |
| K2 | 0.036 0.016 -0.010 | -0.006 0.036 0.012 | 0.023 0.042 -0.051 | 0.000 0.000 0.000 | 0.000 0.000 0.000 |
| K3 | 0.034 0.027 0.027 | -0.003 0.029 -0.017 | 0.023 0.038 0.021 | 0.000 0.000 0.000 | 0.000 0.000 0.000 |
| K4 | -0.005 0.013 0.001 | 0.007 -0.007 -0.003 | -0.019 0.047 -0.021 | 0.000 0.000 0.000 | 0.000 0.000 0.000 |
| K5 | -0.161 -0.048 -0.012 | 0.181 -0.175 -0.012 | -0.203 -0.097 0.024 | 0.000 0.000 0.001 | 0.000 0.000 0.000 |
| K6 | 0.039 0.008 -0.011 | -0.012 0.050 0.001 | 0.039 0.016 0.010 | 0.000 0.000 0.000 | 0.000 0.000 0.000 |
| Rb1 | -0.408 -0.171 -0.051 | 0.115 -0.461 -0.114 | 0.147 -0.032 0.239 | 0.000 0.000 0.000 | 0.000 0.000 0.000 |
| Rb2 | -0.351 -0.098 0.165 | 0.119 -0.390 0.194 | -0.326 -0.231 -0.182 | 0.000 0.000 0.000 | 0.000 0.000 0.000 |
| Rb3 | -0.088 0.045 0.015 | 0.093 -0.101 0.017 | 0.022 0.119 -0.133 | 0.000 0.000 0.000 | 0.000 0.000 0.000 |
| Rb4 | -0.324 -0.129 -0.002 | 0.064 -0.354 -0.090 | -0.327 0.206 0.123 | 0.000 0.000 0.000 | 0.000 0.000 0.000 |
| Rb5 | -0.300 -0.123 -0.056 | 0.102 -0.404 0.001 | 0.183 -0.041 0.012 | 0.000 0.000 0.000 | 0.000 0.000 0.000 |
| Rb6 | 0.074 0.010 -0.018 | -0.036 0.077 0.000 | -0.008 -0.059 -0.044 | 0.000 0.000 0.001 | -0.001 -0.001 0.000 |
| Rb7 | -0.442 0.111 0.046 | 0.105 -0.053 0.029 | 0.225 -0.402 -0.063 | 0.000 0.000 -0.002 | 0.000 0.000 0.000 |
| Cs1 | 0.093 -0.035 -0.048 | -0.037 0.035 -0.011 | -0.121 -0.063 0.078 | 0.000 -0.001 -0.001 | -0.001 0.000 0.000 |
| Cs2 | 0.080 -0.005 -0.002 | -0.041 0.063 0.004 | -0.059 -0.049 -0.013 | 0.001 0.000 0.002 | 0.001 0.000 -0.001 |
| Cs3 | 0.102 0.001 -0.013 | -0.032 0.094 0.003 | 0.007 0.002 -0.009 | 0.000 0.001 0.002 | 0.000 -0.001 -0.001 |
| Cs4 | 0.100 0.004 -0.025 | -0.058 0.069 0.017 | -0.079 -0.071 0.041 | 0.002 0.000 0.002 | 0.000 0.001 0.000 |
| Cs5 | 0.071 -0.022 0.044 | -0.042 0.045 -0.033 | -0.097 -0.080 -0.012 | -0.001 -0.002 -0.001 | 0.001 -0.001 0.000 |
| Cs6 | 0.051 0.010 0.003 | -0.052 0.044 0.051 | -0.058 -0.143 -0.043 | -0.002 0.002 -0.001 | 0.000 0.001 0.000 |
| Cs7 | 0.021 0.028 -0.047 | 0.017 0.042 -0.001 | 0.071 0.121 0.016 | 0.000 0.000 0.000 | 0.000 0.000 0.000 |
| Tl1 | 0.129 0.026 0.003 | -0.054 0.118 0.001 | 0.124 0.082 -0.030 | 0.000 0.000 0.000 | 0.000 0.000 0.000 |
| Tl2 | 0.115 0.017 -0.016 | -0.031 0.125 -0.008 | 0.063 0.009 -0.029 | 0.000 0.000 -0.001 | 0.000 0.000 0.000 |
| Tl3 | 0.088 0.036 -0.010 | -0.023 0.110 -0.002 | 0.052 0.078 -0.003 | 0.000 0.000 0.000 | 0.000 0.000 0.000 |
| Tl4 | 0.079 0.046 0.016 | -0.015 0.078 0.000 | 0.045 0.113 0.009 | 0.000 0.000 0.000 | 0.000 0.000 0.000 |
| Tl5 | 0.096 0.057 0.030 | -0.024 0.088 -0.028 | 0.074 0.107 0.021 | 0.000 0.000 0.000 | 0.000 0.000 0.000 |
| Tl6 | 0.100 0.030 -0.022 | -0.019 0.111 0.005 | 0.012 0.060 -0.022 | 0.000 0.000 0.000 | 0.000 0.000 0.000 |
| Tl7 | 0.109 0.035 0.015 | -0.032 0.110 -0.010 | 0.072 0.100 0.037 | 0.000 0.000 -0.001 | 0.000 0.000 0.000 |

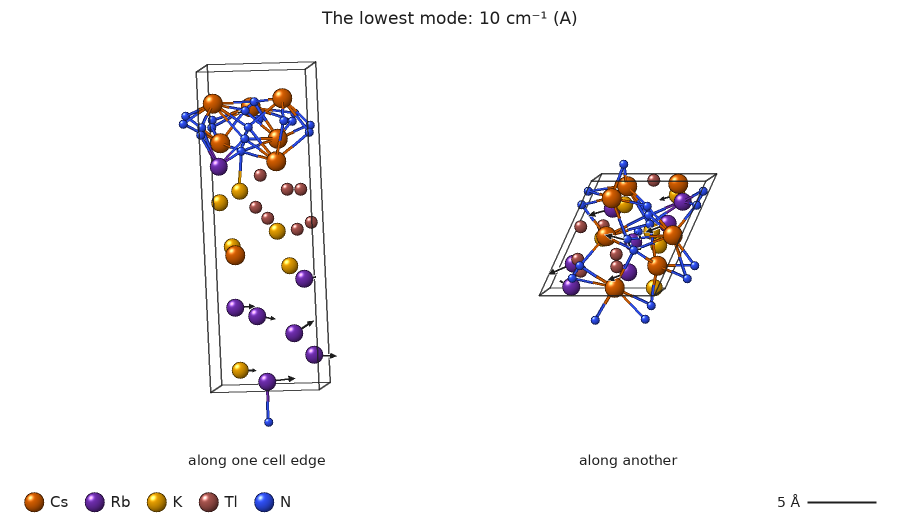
The lowest mode of polymorph S143 of Cs7K6Rb7Tl7N9, at 10 cm⁻¹ (A). Its kinetic energy and motion: Rb 81%. The arrows give the atoms' displacements, much enlarged and seen along two edges of the cell. Those under 15% of the largest are left out.

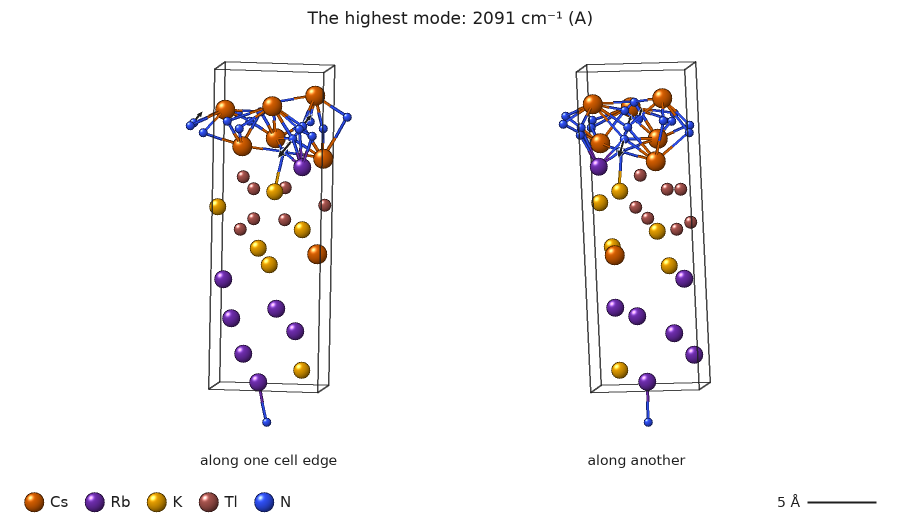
The highest mode of polymorph S143 of Cs7K6Rb7Tl7N9, at 2091 cm⁻¹ (A). Its kinetic energy and motion: N 100%; stretches N–N out of phase. The arrows give the atoms' displacements, much enlarged and seen along two edges of the cell. Those under 15% of the largest are left out.

### Convergence and error bars

To test the settings, a mode was frozen in, by 0.03 Å for the atom that moves most, in both senses. The table has its normal coordinate Q in Å √amu, and the returned forces projected on it, in eV/(Å √amu). The frequency is 521.47 times the root of (F₋ − F₊)/2Q.

| Mode | k-mesh | Cutoff (eV) | Q | F₊ | F₋ | cm⁻¹ |
| --- | --- | --- | --- | --- | --- | --- |
| 10 cm⁻¹ (A) | 5×4×2 | 500 | 0.60491 | -0.000203 | 0.000213 | 9.67 |
| 10 cm⁻¹ (A) | 7×6×3 | 500 | 0.60491 | -0.000182 | 0.000232 | 9.65 |
| 10 cm⁻¹ (A) | 5×4×2 | 650 | 0.60491 | -0.000211 | 0.000211 | 9.74 |
| 2091 cm⁻¹ (A) | 5×4×2 | 500 | 0.13766 | -2.262063 | 2.222697 | 2104.64 |
| 2091 cm⁻¹ (A) | 7×6×3 | 500 | 0.13766 | -2.262940 | 2.221791 | 2104.64 |
| 2091 cm⁻¹ (A) | 5×4×2 | 650 | 0.13766 | -2.255770 | 2.218211 | 2102.11 |

So the mode at 10 cm⁻¹ (A) moves by 0.02 for the finer mesh, 0.07 for the higher cutoff, 0.08 for freezing the mode in place of single atoms and 0.79 for the noise in the force constants, which add in quadrature to ±0.8 cm⁻¹.

So the mode at 2091 cm⁻¹ (A) moves by 0.01 for the finer mesh, 2.53 for the higher cutoff, 14.11 for freezing the mode in place of single atoms and 0.32 for the noise in the force constants, which add in quadrature to ±14.4 cm⁻¹.

A frozen mode moves its atoms further than the force constants' step does, so in a stiff bond the change from freezing it is largely that longer step's anharmonicity, and overstates the error.

The error bars are numerical, and rounded up. They leave out the functional's own error, which is usually the larger, and all effects of temperature.

### Against the learned potential

The search kept no frequencies for this cell, so they can't be compared.

```
Our DFT code, r²SCAN+rVV10, a relaxation of the cell and the atoms: 36 atoms (P1 at rest), 5×4×2 k-points, 500 eV, 38 s on one NVIDIA H100 GPU
Our DFT code, r²SCAN+rVV10, the forces and stress at rest: 36 atoms (P1 at rest), 5×4×2 k-points, 500 eV, 8 s on one NVIDIA H100 GPU
Our DFT code, r²SCAN+rVV10, the forces of a displaced cell: 36 atoms (P1 at rest), 5×4×2 k-points, 500 eV, 7 s (median of 216 runs) on one NVIDIA H100 GPU
Our DFT code, r²SCAN+rVV10, the forces of a frozen mode: 36 atoms (P1 at rest), 5×4×2 k-points, 500 eV, 7 s (median of 4 runs) on one NVIDIA H100 GPU
Our DFT code, r²SCAN+rVV10, the forces of a frozen mode: 36 atoms (P1 at rest), 7×6×3 k-points, 500 eV, 14 s (median of 4 runs) on one NVIDIA H100 GPU
Our DFT code, r²SCAN+rVV10, the forces of a frozen mode: 36 atoms (P1 at rest), 5×4×2 k-points, 650 eV, 8 s (median of 4 runs) on one NVIDIA H100 GPU
```

### Limits

Only Γ was calculated, so these modes say nothing of distortions that enlarge the cell. They are harmonic, at 0 K.

## Isotope shifts of the vibrations: polymorph S143 of Cs7K6Rb7Tl7N9

The modes are from r²SCAN+rVV10, in our DFT code. The log of the vibrations tells of the occupations.

Changing an isotope changes the masses and leaves the force constants alone, so the shifts show which atoms each line belongs to. The dynamical matrix was built again from the force constants that were calculated for the vibrations at Γ, with each of the elements below in turn given another mass, and modes were paired by the overlap of their eigenvectors. A star marks a pair whose squared overlap is under 0.7, where the new mass mixes neighbouring modes and the shift means little. The masses are physical constants.

| Element | Usual mass (amu) | Substituted mass (amu) |
| --- | --- | --- |
| N | 14.007 | 15.000 |
| K | 39.098 | 40.962 |
| Rb | 85.468 | 86.909 |

| cm⁻¹ | Symmetry | N's share (%), and shift with ¹⁵N (cm⁻¹) | K's share (%), and shift with ⁴¹K (cm⁻¹) | Rb's share (%), and shift with ⁸⁷Rb (cm⁻¹) |
| --- | --- | --- | --- | --- |
| 9.6 | A | 1, 0.00 | 4, -0.01 | 81, -0.07 |
| 12.3 | A | 1, 0.00 | 7, -0.02 | 79, -0.08 |
| 13.8 | A | 2, -0.01 | 6, -0.02 | 73, -0.08 |
| 14.9 | A | 7, -0.04 | 4, -0.01 | 23, -0.03 |
| 16.2 | A | 6, -0.03 | 6, -0.02 | 18, -0.02 |
| 18.5 | A | 0, 0.00 | 2, -0.01 | 72, -0.11 |
| 19.6 | A | 1, -0.01 | 2, -0.01 | 79, -0.13 |
| 22.1 | A | 2, -0.02 | 4, -0.02 | 20, -0.04 |
| 22.5 | A | 1, -0.01 | 6, -0.03 | 18, -0.04 |
| 23.8 | A | 1, -0.01 | 3, -0.02 | 75, -0.15 |
| 25.5 | A | 1, -0.01 | 6, -0.04 | 59, -0.13 |
| 27.1 | A | 1, -0.01 | 3, -0.02 | 17, -0.04 |
| 28.1 | A | 2, -0.02 | 9, -0.06 | 49, -0.12 |
| 28.7 | A | 2, -0.03 | 8, -0.06 | 30, -0.07 |
| 29.9 | A | 2, -0.02 | 2, -0.02 | 54, -0.13 |
| 30.1 | A | 1, -0.01 | 5, -0.03 | 55, -0.14 |
| 31.5 | A | 3, -0.03 | 8, -0.06 | 29, -0.08 |
| 32.4 | A | 2, -0.02 | 10, -0.07 | 22, -0.06 |
| 33.0 | A | 6, -0.07 | 3, -0.03 | 26, -0.07 |
| 33.3 | A | 1, -0.01 | 5, -0.04 | 60, -0.17 |
| 34.5 | A | 4, -0.05 | 9, -0.07 | 38, -0.10 |
| 35.4 | A | 1, -0.01 | 6, -0.05 | 62, -0.18 |
| 36.8 | A | 3, -0.04 | 6, -0.05 | 27, -0.08 |
| 37.9 | A | 3, -0.04 | 3, -0.03 | 22, -0.07 |
| 38.5 | A | 2, -0.02 | 10, -0.11 | 34, -0.11 |
| 38.6 | A | 1, -0.02 | 10, -0.08 | 39, -0.12 |
| 39.2 | A | 6, -0.09 | 5, -0.05 | 16, -0.05 |
| 40.4 | A | 2, -0.03 | 6, -0.06 | 34, -0.12 |
| 40.8 | A | 2, -0.04 | 8, -0.08 | 33, -0.11 |
| 41.6 | A | 3, -0.04 | 6, -0.08 | 51, -0.18 |
| 41.7 | A | 5, -0.07 | 4, -0.03 | 37, -0.12 |
| 42.4 | A | 2, -0.03 | 16, -0.15 | 41, -0.15 |
| 43.4 | A | 4, -0.05 | 4, -0.04 | 13, -0.05 |
| 45.7 | A | 3, -0.04 | 4, -0.04 | 31, -0.12 |
| 46.0 | A | 3, -0.05 | 9, -0.10 | 28, -0.11 |
| 46.7 | A | 2, -0.03 | 6, -0.07 | 39, -0.18 |
| 47.0 | A | 3, -0.05 | 4, -0.05 | 36, -0.11 |
| 48.3 | A | 1, -0.02 | 11, -0.13 | 53, -0.22 |
| 48.9 | A | 1, -0.02 | 4, -0.05 | 21, -0.08 |
| 49.3 | A | 2, -0.03 | 17, -0.22 | 22, -0.09 |
| 50.0 | A | 1, -0.02 | 28, -0.29 | 33, -0.13 |
| 50.8 | A | 2, -0.03 | 5, -0.06 | 10, -0.04 |
| 51.7 | A | 3, -0.06 | 10, -0.13 | 48, -0.22 |
| 52.7 | A | 2, -0.04 | 24, -0.32 | 16, -0.07 |
| 53.4 | A | 1, -0.03 | 14, -0.17 | 35, -0.14 |
| 54.9 | A | 4, -0.08 | 21, -0.35 | 20, -0.09 |
| 55.8 | A | 3, -0.05 | 41, -0.49 | 22, -0.10 |
| 56.8 | A | 1, -0.02 | 29, -0.38 | 17, -0.08 |
| 57.2 | A | 1, -0.02 | 16, -0.22 | 6, -0.03 |
| 57.5 | A | 1, -0.03 | 28, -0.33 | 23, -0.11 |
| 58.4 | A | 3, -0.06 | 22, -0.30 | 28, -0.14 |
| 59.1 | A | 1, -0.03 | 25, -0.32 | 8, -0.04 |
| 61.3 | A | 0, -0.01 | 18, -0.27 | 5, -0.02 |
| 62.2 | A | 1, -0.02 | 30, -0.50 | 4, -0.02 |
| 63.0 | A | 2, -0.05 | 22, -0.23 | 6, -0.03 |
| 64.0 | A | 2, -0.04 | 31, -0.73* | 7, -0.04 |
| 64.5 | A | 1, -0.02 | 62, -0.68* | 14, -0.07 |
| 65.8 | A | 1, -0.03 | 31, -0.47 | 7, -0.04 |
| 66.6 | A | 1, -0.02 | 43, -0.68 | 7, -0.04 |
| 67.6 | A | 2, -0.06 | 18, -0.23 | 9, -0.05 |
| 69.9 | A | 2, -0.05 | 32, -0.50 | 14, -0.08 |
| 72.4 | A | 1, -0.01 | 64, -1.07 | 5, -0.03 |
| 74.9 | A | 3, -0.09 | 17, -0.32 | 19, -0.12 |
| 76.0 | A | 2, -0.05 | 54, -0.94 | 6, -0.04 |
| 79.0 | A | 3, 0.05 | 38, -0.69 | 5, -0.03 |
| 80.0 | A | 58, -1.78 | 6, -0.18 | 3, -0.02 |
| 81.3 | A | 2, -0.05 | 58, -1.07 | 2, -0.02 |
| 82.9 | A | 5, -0.09 | 57, -1.08 | 1, -0.01 |
| 87.3 | A | 12, -0.33 | 46, -1.00 | 5, -0.04 |
| 89.0 | A | 5, -0.15 | 51, -1.05 | 8, -0.06 |
| 90.6 | A | 2, -0.07 | 61, -1.24 | 1, -0.01 |
| 92.3 | A | 1, -0.05 | 32, -0.62 | 2, -0.02 |
| 95.0 | A | 2, -0.04 | 32, -0.93 | 2, -0.01 |
| 95.5 | A | 1, -0.03 | 46, -0.85 | 2, -0.01 |
| 98.3 | A | 10, -1.04* | 52, -1.01 | 2, -0.01 |
| 100.7 | A | 76, -1.81* | 7, -0.12 | 1, -0.01 |
| 104.9 | A | 1, -0.02 | 88, -2.12 | 1, -0.01 |
| 107.7 | A | 1, -0.03 | 84, -2.07 | 2, -0.02 |
| 112.4 | A | 0, 0.01 | 89, -2.30 | 0, 0.00 |
| 114.5 | A | 80, -3.08 | 0, -0.01 | 2, -0.01 |
| 122.0 | A | 0, -0.06 | 92, -2.59 | 0, 0.00 |
| 126.2 | A | 88, -3.72 | 0, 0.00 | 1, -0.01 |
| 126.6 | A | 90, -3.77 | 0, -0.01 | 0, 0.00 |
| 136.6 | A | 92, -4.23 | 0, -0.01 | 1, -0.01 |
| 143.1 | A | 88, -4.21 | 1, -0.03 | 6, -0.07 |
| 146.8 | A | 91, -4.51 | 0, 0.00 | 1, -0.01 |
| 153.2 | A | 94, -4.83 | 0, -0.01 | 2, -0.03 |
| 157.2 | A | 93, -4.93 | 0, 0.00 | 0, 0.00 |
| 160.8 | A | 91, -4.91 | 0, -0.01 | 3, -0.04 |
| 161.9 | A | 93, -5.08 | 0, 0.00 | 2, -0.03 |
| 166.2 | A | 95, -5.31 | 0, 0.00 | 1, -0.01 |
| 175.3 | A | 92, -5.41 | 0, -0.01 | 4, -0.06 |
| 182.3 | A | 96, -5.86 | 0, 0.00 | 0, 0.00 |
| 191.9 | A | 95, -6.12 | 0, 0.00 | 0, 0.00 |
| 195.4 | A | 96, -6.33 | 0, 0.00 | 0, 0.00 |
| 254.8 | A | 99, -8.49 | 0, 0.00 | 0, 0.00 |
| 277.4 | A | 100, -9.29 | 0, 0.00 | 0, 0.00 |
| 308.1 | A | 99, -10.31 | 0, 0.00 | 0, 0.00 |
| 625.6 | A | 100, -21.06 | 0, 0.00 | 0, 0.00 |
| 633.1 | A | 100, -21.31 | 0, 0.00 | 0, 0.00 |
| 1335.7 | A | 100, -44.97 | 0, 0.00 | 0, 0.00 |
| 1668.1 | A | 100, -56.16 | 0, 0.00 | 0, 0.00 |
| 1747.3 | A | 100, -58.83 | 0, 0.00 | 0, 0.00 |
| 1808.7 | A | 100, -60.90 | 0, 0.00 | 0, 0.00 |
| 2090.5 | A | 100, -70.39 | 0, 0.00 | 0, 0.00 |

For a small change of mass, or a mode that the element dominates, and unless the mode mixes with a near one of its own symmetry, a shift is close to ω[√(1 − s(1 − m/m′)) − 1], where m and m′ are the two masses and s is the element's share of the kinetic energy. That is exact for a diatomic molecule, and for any mode to first order in the change of mass. For the mode at 2091 cm⁻¹ (A) with ¹⁵N that is 2090.5 × [√(1 − 1.000 × 0.0662) − 1] = -70.39 cm⁻¹, against -70.39 from the whole matrix. The shifts are harmonic, and leave out the change of volume and the disorder of a mixture of isotopes.

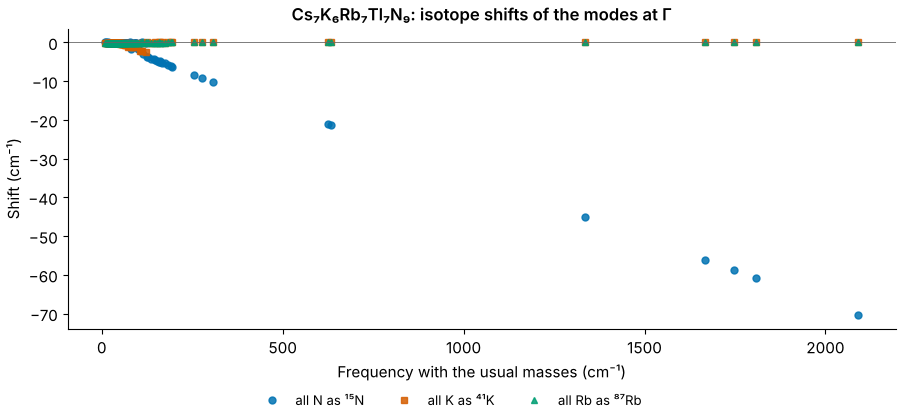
How far each real mode at Γ of polymorph S143 of Cs7K6Rb7Tl7N9 moves when all atoms of one element are given another isotope's mass.
